# Simulated properties of MnSnOF6, polymorph S5

The nominal charges in MnSnOF6 are Mn +4, Sn +4, O -2 and F -1. A structure search gave the polymorphs and their orderings their names. “The learned potential” is the interatomic potential of that search. Our DFT code, like VASP, is a plane-wave DFT code. r²SCAN+EpsX is a hybrid whose share of exact exchange is set by the crystal's calculated ε∞. These logs supplement a report on the compound, whose other calculations supply the inputs that aren't derived here.

## Magnetism of MnSnOF6, polymorph S5

These runs look for the magnetic ground state. They fix a Hubbard U, try several fillings of the open shells, and go on to compare spin orders where there are any to compare.

Starting structure, polymorph S5, as r²SCAN+rVV10 relaxed it
atoms  volume (Å³ an atom)
36     14.670

Our DFT code, linear response in r²SCAN+U, polymorph S5, in a first state, with U in = Mn 4.0 eV, cell repeated 1×1×1
Crystal: 36 atoms, lattice volume = 528.108 Å³
Mn (atom 28 and its equivalents): n₀ = 5.1336, χ₀ = -0.0284 eV⁻¹, χ = -0.0265 eV⁻¹, U = 2.565 eV

Mean energy of the shell's filled levels (eV), polymorph S5, and the U at which r²SCAN+U meets HSE06: U in + (HSE06 − at U in) / (at U in + 1 − at U in)
element  measured from                      HSE06  at U in  at U in + 1  U (eV)
Mn       the mean of the filled F p levels  2.898  1.267    0.738        0.92

Our DFT code, linear response in r²SCAN+U, polymorph S5, in the lowest state of an earlier search, with U in = Mn 0.92 eV, cell repeated 1×1×1
Crystal: 36 atoms, lattice volume = 528.108 Å³
Mn (atom 28 and its equivalents): n₀ = 5.1604, χ₀ = -0.0417 eV⁻¹, χ = -0.0366 eV⁻¹, U = 3.395 eV
Mn (atom 30 and its equivalents): n₀ = 5.1604, χ₀ = -0.0417 eV⁻¹, χ = -0.0366 eV⁻¹, U = 3.395 eV

Our DFT code, linear response in r²SCAN+U, polymorph S5, in the lowest state of an earlier search, with U in = Mn 3.4 eV, cell repeated 1×1×1
Crystal: 36 atoms, lattice volume = 528.108 Å³
Mn (atom 28 and its equivalents): n₀ = 5.1385, χ₀ = -0.0305 eV⁻¹, χ = -0.0281 eV⁻¹, U = 2.710 eV
Mn (atom 30 and its equivalents): n₀ = 5.1385, χ₀ = -0.0305 eV⁻¹, χ = -0.0281 eV⁻¹, U = 2.710 eV

Our DFT code, linear response in r²SCAN+U, polymorph S5, in the lowest state of the search below, with U in = Mn 2.71 eV, cell repeated 1×1×1
Crystal: 36 atoms, lattice volume = 528.108 Å³
Mn (atom 28 and its equivalents): n₀ = 5.1444, χ₀ = -0.0331 eV⁻¹, χ = -0.0302 eV⁻¹, U = 2.886 eV
Mn (atom 30 and its equivalents): n₀ = 5.1444, χ₀ = -0.0331 eV⁻¹, χ = -0.0302 eV⁻¹, U = 2.886 eV

U by element, polymorph S5. The U used comes from the state before the last search, as the mean over that element's sites, and the last column is how far it moves when recalculated in that search's lowest state
element  U used (eV)  from             change (eV)
Mn       2.71         linear response  0.18

Occupation-matrix control in r²SCAN+U, polymorph S5, Mn with 3 electrons: 12 of 12 starts converged, and the lowest 10 end within 1 meV an ion of each other
above lowest (eV an ion)  gap (eV)  moments (μB)
0.0000                    2.72      O |m| 0.56 to 0.56 Mn |m| 4.26 to 4.26

Our DFT code, U-ramping in r²SCAN+U, polymorph S5 (some columns)
ramp step   1: up U = 0.0000 eV  F+E_penalty+E_count = -61487.89615847 eV  (n_scf = 18, accepted)
ramp step   2: up U = 0.2500 eV  F+E_penalty+E_count = -61487.77487019 eV  (n_scf = 10, accepted)
ramp step   3: up U = 0.5000 eV  F+E_penalty+E_count = -61487.65596573 eV  (n_scf = 10, accepted)
ramp step   4: up U = 1.0000 eV  F+E_penalty+E_count = -61487.42498030 eV  (n_scf = 10, accepted)
ramp step   5: up U = 1.5000 eV  F+E_penalty+E_count = -61487.20259400 eV  (n_scf = 11, accepted)
ramp step   6: up U = 2.2500 eV  F+E_penalty+E_count = -61486.88397140 eV  (n_scf = 11, accepted)
ramp step   7: up U = 2.7100 eV  F+E_penalty+E_count = -61486.69683017 eV  (n_scf = 11, accepted)

The routes to the ground state at that U, polymorph S5. Each is named for its start, which the run is free to leave. The fillings tried have the nominal charge's count of electrons, or one within an electron of it. Where none of them beat the state that the search began with, an element's lowest filling is that state's
route                          E (eV)        gap (eV)  moments (μB)
lowest of all                  -61486.73565  2.735     O +0.56,+0.56,+0.56,+0.56 Mn -4.25,-4.25,+4.25,+4.25
each element's lowest filling  -61486.69683  2.717     O +0.56,+0.56,+0.56,+0.56 Mn +4.26,+4.26,+4.26,+4.26
Our code's search              -61486.73565  2.735     O +0.56,+0.56,+0.56,+0.56 Mn -4.25,-4.25,+4.25,+4.25
U-ramping                      -61486.69683  2.718     O +0.56,+0.56,+0.56,+0.56 Mn +4.26,+4.26,+4.26,+4.26

The state that goes on, after relaxation of the cell and atoms in r²SCAN+U+D4, polymorph S5
state      atoms  volume (Å³ an atom)  space group  E (eV)        gap (eV)  moments (μB)
filling 1  36     14.917               Pccm         -61488.55946  2.963     O +0.56,+0.56,+0.56,+0.56 Mn +4.28,+4.28,+4.28,+4.28

The primitive cell to which the supercells and wavevectors below refer, and its spins, polymorph S5
a =   8.0992   0.0002   0.0006  (Å; length 8.099)
b =   0.0002   8.1151  -0.0006  (Å; length 8.115)
c =   0.0006  -0.0006   8.1702  (Å; length 8.170)
element  fractional position   moment (μB)
O        0.0003 0.9264 0.2497  +0.56
O        0.0002 0.0742 0.7496  +0.56
Mn       0.2455 0.7514 0.4998  +4.28
Mn       0.7549 0.2493 0.4996  +4.28
Mn       0.7550 0.7515 0.9997  +4.28
Mn       0.2454 0.2492 0.9996  +4.28

Collinear spin orders in r²SCAN+U, polymorph S5, with each oxygen molecule as one spin at its centre: the lowest 14 of 22, each against parallel spins in its own supercell (rows of the matrix on the primitive cell)
supercell    spins         above parallel (meV a primitive cell)  gap (eV)
110/020/001  uddduuduuudd  -46.060                                3.04
200/010/001  uuduuddduddu  -41.115                                2.98
100/020/001  uddududuudud  -40.535                                2.98
100/010/001  uduudd        -34.116                                3.04
100/010/001  uuuudd        -33.936                                2.98
100/010/001  ududud        -33.427                                3.03
100/010/001  uuudud        -33.176                                2.97
100/010/001  ududdu        -33.128                                3.03
100/010/001  uuuddu        -32.910                                2.96
100/020/001  uuudduddduud  -32.837                                3.10
100/020/001  uuudduuuduud  -32.661                                3.02
100/010/001  uudddd        -31.245                                2.97
110/020/001  uuudduddduud  -28.823                                3.10
110/020/001  uuudduuuduud  -28.585                                3.02

The order that is called the lowest from here on, polymorph S5
uddduuduuudd in 110/020/001

Heisenberg fit, E = −Σ J s·s′ over pairs of unit spins within 7.0 Å, polymorph S5: 22 orders, rms energy 30.153 meV, rms miss of an order that is left out 0.278 meV
pair   distance (Å)  pairs a cell  J (meV)  error (meV)
Mn–Mn  5.66–5.67     2             -0.386   0.021
Mn–Mn  5.69–5.70     6             -0.481   0.008
Mn–Mn  5.74–5.75     4             -0.503   0.010
Mn–Mn  5.77–5.78     6             -0.651   0.009
Mn–Mn  5.80–5.81     6             -0.614   0.008
Mn–O   3.49–3.49     8             -1.956   0.012
Mn–O   6.73–6.73     8             -0.000   0.007
Mn–O   6.75–6.76     16            0.004    0.007
O–O    4.08–4.09     2             -0.063   0.023

Our DFT code, HSE06, polymorph S5, the lowest order, run in supercell 110/020/001
Crystal: 72 atoms, lattice volume = 1073.992 Å³
Magnetization: 0.0000 μB (308.0000 up, 308.0000 down)
Absolute magnetization: 47.8356 μB (∫|ρ↑−ρ↓|, with the PAW one-centre terms)
E sigma→0 (E₀):  -122754.323066 eV

Our DFT code, HSE06, polymorph S5, a rival (uduudd in 100/010/001), run in supercell 110/020/001
Crystal: 72 atoms, lattice volume = 1073.992 Å³
Magnetization: 0.0000 μB (308.0000 up, 308.0000 down)
Absolute magnetization: 47.9478 μB (∫|ρ↑−ρ↓|, with the PAW one-centre terms)
E sigma→0 (E₀):  -122754.277654 eV

Classical Monte Carlo on the fitted couplings, without anisotropy, polymorph S5. The order parameter m is the root of the spins' share in their strongest wavevector, and the other columns are the largest cell's. χ is from the net moment's mean square with nothing subtracted, so in a cell with a net moment it grows with the cell
T (K)  m, 384 spins  m, 1296 spins  m, 3072 spins  C (k_B a spin)  χ (μB/T a spin)  net moment / saturation  wavevector
3.87   0.887         0.881          0.878          1.15            0.0533           0.005                    0.5 0.5 0
5      0.852         0.843          0.838          1.27            0.0604           0.006                    0.5 0.5 0
6.36   0.804         0.793          0.787          1.15            0.0556           0.006                    0.5 0.5 0
8.44   0.722         0.702          0.695          1.19            0.059            0.008                    0.5 0.5 0
10.4   0.608         0.585          0.572          1.42            0.0576           0.009                    0.5 0.5 0
13.8   0.293         0.179          0.132          0.91            0.0717           0.011                    0.5 0.5 0.125
18.4   0.234         0.139          0.095          0.51            0.0669           0.012                    0.375 0.5 0
22.7   0.225         0.131          0.089          0.36            0.058            0.013                    0.375 0.5 0
30.1   0.223         0.128          0.086          0.20            0.0527           0.014                    0.25 0.5 0.75

Peaks in that Monte Carlo, polymorph S5
spins  peak of m's variance (K)  maximum of smoothed C (K)  its height (k_B a spin)
384    12.58                     11.2                       1.75
1296   12.59                     11.2                       1.83
3072   12.41                     12                         1.76
peak of m's variance for 8 sets of couplings drawn from the fit's errors, each cooled through half as many temperatures, 384 spins (K): 12.32, 12.45, 12.42, 12.59, 12.44, 12.31, 12.45, 12.54
their standard deviation (K): 0.1
m at the lowest temperature (0.817 K), from the smallest cell to the largest: 0.977, 0.976, 0.975
the largest cell's strongest wavevector at the 42 temperatures below the peak: 0.5 0.5 0 at 42
its highest m there: 0.975

The lowest order after its own relaxation in r²SCAN+U+D4, polymorph S5. A supercell has its own k-mesh, so this energy doesn't compare with the primitive cell's
state         atoms  volume (Å³ an atom)  space group  E (eV)         gap (eV)  moments (μB)
lowest order  72     14.88                Pccm         -122977.21443  3.042     O +0.56,-0.56,+0.56,-0.56,-0.56,+0.56,-0.56,+0.56 Mn -4.28,-4.28,+4.28,+4.28,+4.28,+4.28,-4.28,-4.28



Our DFT code, the lowest of the runs with spin–orbit coupling, polymorph S5. Fully relativistic potentials give this energy a zero of its own
Magnetization: |M| = 0.0000 μB,  M = (-0.0000, -0.0000, +0.0000) μB
E sigma→0 (E₀):  -122880.506673 eV
--- Hubbard shell moments (per corrected site; Tr N in electrons; μ in μ_B) ---
  shell 0 (Mn): Tr N=5.1386  μ_S=(-4.7975, -0.0015, -0.0062)  μ_L=(-0.0001, +0.0000, -0.0000)  μ=(-4.7976, -0.0014, -0.0062)
  shell 1 (Mn): Tr N=5.1386  μ_S=(-4.7975, -0.0015, -0.0062)  μ_L=(-0.0001, +0.0000, -0.0000)  μ=(-4.7976, -0.0014, -0.0062)
  shell 2 (Mn): Tr N=5.1386  μ_S=(+4.7975, +0.0014, +0.0062)  μ_L=(+0.0001, +0.0000, +0.0000)  μ=(+4.7976, +0.0015, +0.0062)
  shell 3 (Mn): Tr N=5.1386  μ_S=(+4.7975, +0.0014, +0.0062)  μ_L=(+0.0001, +0.0000, +0.0000)  μ=(+4.7976, +0.0015, +0.0062)
  shell 4 (Mn): Tr N=5.1386  μ_S=(+4.7975, +0.0015, +0.0062)  μ_L=(+0.0001, -0.0000, +0.0000)  μ=(+4.7976, +0.0014, +0.0062)
  (the other shells' lines are left out)

Our DFT code, high-frequency dielectric tensor by linear response in HSE06, polymorph S5, and the hybrid's share of exact exchange
  2.059   -0.000    0.000
 -0.000    2.126   -0.000
  0.000   -0.000    2.063
3 / trace = 3 / 6.248 = 0.48

On the structure relaxed in r2SCAN+EpsX+D4, polymorph S5 (72 atoms, Pccm, 14.482 Å³ an atom). The gaps are between the points of a coarse k-mesh, and so are upper limits
method and order                E (eV)         gap (eV)  net moment (μB)  moments (μB)
r2SCAN+EpsX+D4, lowest order    -122927.1724   8.95      0.0              O +0.56,-0.56,+0.56,-0.56,-0.56,+0.56,-0.56,+0.56 Mn -4.34,-4.34,+4.34,+4.34,+4.34,+4.34,-4.34,-4.34
r2SCAN+EpsX+D4, parallel spins  -122927.10538  8.537     48.0             O +0.56,+0.56,+0.56,+0.56,+0.56,+0.56,+0.56,+0.56 Mn +4.34,+4.34,+4.34,+4.34,+4.34,+4.34,+4.34,+4.34
HSE06+D4, lowest order          -122761.22193  4.455     0.0              O +0.53,-0.53,+0.53,-0.53,-0.53,+0.53,-0.53,+0.53 Mn -4.27,-4.27,+4.27,+4.27,+4.27,+4.27,-4.27,-4.27

The lowest order's own cell after that relaxation, and its moments over 0.3 μB, polymorph S5
a =   0.0000  -0.0001  -8.0729  (Å; length 8.073)
b =   8.0258  -8.0468  -0.0001  (Å; length 11.365)
c =  -8.0258  -8.0468  -0.0000  (Å; length 11.365)
element  fractional position   moment (μB)
O        0.7503 0.0361 0.0359  +0.56
O        0.2503 0.4638 0.4636  -0.56
O        0.2503 0.0361 0.0359  +0.56
O        0.7503 0.4638 0.4636  -0.56
Mn       0.5003 0.2463 0.0012  -4.34
Mn       0.5003 0.7535 0.9982  -4.34
Mn       0.0003 0.5014 0.7461  +4.34
Mn       0.0003 0.4984 0.2533  +4.34
O        0.7503 0.5361 0.5359  -0.56
O        0.2503 0.9638 0.9636  +0.56
O        0.2503 0.5361 0.5359  -0.56
O        0.7503 0.9638 0.9636  +0.56
Mn       0.5003 0.7463 0.5012  +4.34
Mn       0.5003 0.2535 0.4982  +4.34
Mn       0.0003 0.0014 0.2461  -4.34
Mn       0.0003 0.9984 0.7533  -4.34

### Limits

An order is the lowest only among the collinear ones that were tried, and on the one state of the open shells that they started from. Any temperature is for classical spins with fitted couplings. For an open f shell that isn't half filled, those leave out the shell's large anisotropy, and the temperature is no prediction.

## Molecular dynamics of MnSnOF6, polymorph S5

Classical molecular dynamics in a learned interatomic potential, by velocity Verlet with stochastic rescaling of the velocities and of the cell, which sample the constant-temperature, constant-pressure ensemble. It asks whether the structure survives heat, where it melts, and how its atoms move. The nuclei are classical, which overstates the heat capacity and the expansion of light or stiffly bound atoms near room temperature, and understates their motion. The potential has no explicit electrons or spins. The runs last tens of picoseconds in small boxes, so surviving them shows that nothing happens quickly, and says nothing of slow decomposition.

### The box

Relaxed again in the learned potential, the cell has 36 atoms, with a = 8.071, b = 8.088 and c = 8.120 Å, α = 90.0°, β = 90.0° and γ = 90.0°. Its volume is 14.724 Å³ per atom, 0.4% more than in r²SCAN+rVV10. This is the smallest cell with its shortest edges, and all directions below refer to it.

| Atom | Element | x | y | z |
| --- | --- | --- | --- | --- |
| 1 | O | 0.5000 | 0.9258 | 0.7500 |
| 2 | O | 0.5000 | 0.0742 | 0.2500 |
| 3 | O | 0.5000 | 0.9258 | 0.2500 |
| 4 | O | 0.5000 | 0.0742 | 0.7500 |
| 5 | F | 0.7875 | 0.4960 | 0.0000 |
| 6 | F | 0.7285 | 0.0154 | 0.0000 |
| 7 | F | 0.2364 | 0.2613 | 0.2593 |
| 8 | F | 0.0033 | 0.7808 | 0.0000 |
| 9 | F | 0.4832 | 0.7093 | 0.0000 |
| 10 | F | 0.7636 | 0.7387 | 0.7407 |
| 11 | F | 0.7285 | 0.9846 | 0.5000 |
| 12 | F | 0.5168 | 0.7093 | 0.5000 |
| 13 | F | 0.9967 | 0.7808 | 0.5000 |
| 14 | F | 0.0033 | 0.2192 | 0.5000 |
| 15 | F | 0.2364 | 0.2613 | 0.7407 |
| 16 | F | 0.7636 | 0.7387 | 0.2593 |
| 17 | F | 0.2364 | 0.7387 | 0.2407 |
| 18 | F | 0.7636 | 0.2613 | 0.7593 |
| 19 | F | 0.2715 | 0.9846 | 0.0000 |
| 20 | F | 0.4832 | 0.2907 | 0.5000 |
| 21 | F | 0.7875 | 0.5040 | 0.5000 |
| 22 | F | 0.2125 | 0.5040 | 0.0000 |
| 23 | F | 0.5168 | 0.2907 | 0.0000 |
| 24 | F | 0.7636 | 0.2613 | 0.2407 |
| 25 | F | 0.2715 | 0.0154 | 0.5000 |
| 26 | F | 0.2125 | 0.4960 | 0.5000 |
| 27 | F | 0.2364 | 0.7387 | 0.7593 |
| 28 | F | 0.9967 | 0.2192 | 0.0000 |
| 29 | Mn | 0.7455 | 0.7515 | 0.0000 |
| 30 | Mn | 0.2545 | 0.2485 | 0.0000 |
| 31 | Mn | 0.2545 | 0.7515 | 0.5000 |
| 32 | Mn | 0.7455 | 0.2485 | 0.5000 |
| 33 | Sn | 0.7583 | 0.7431 | 0.5000 |
| 34 | Sn | 0.2417 | 0.2569 | 0.5000 |
| 35 | Sn | 0.2417 | 0.7431 | 0.0000 |
| 36 | Sn | 0.7583 | 0.2569 | 0.0000 |

It was repeated 2×2×2 times, which gives 288 atoms and a box 16.1 Å wide at its narrowest. The time step was 2 fs, set by the lightest atom.

### Heating until it flows

Three independent runs began at 100 K and were heated at 20 K/ps at zero pressure, with the cell free to change size and shape. The first run's table has every element. Each row is a mean over 2 ps. An element's order is the projection of its 20 strongest Bragg amplitudes on those of the crystal at rest, Re Σ F(hkl) F₀(hkl)* / Σ |F₀(hkl)|². Vibration lowers it gently, and melting takes it to 0. Its move is the mean squared shift, in Å², of its atoms' mean positions since two rows before. The order counts as lost from where its mean over the atoms stays under 0.25, which sliding layers or turning groups can bring about too. The box flows from where every element's move stays over 1.5 Å².

| T (K) | Enthalpy (meV/atom) | V (Å³/atom) | O order | F order | Mn order | Sn order | Mean order | O move | F move | Mn move | Sn move |
| --- | --- | --- | --- | --- | --- | --- | --- | --- | --- | --- | --- |
| 120 | 0.0 | 14.812 | 0.95 | 1.00 | 0.99 | 1.00 | 0.99 | 0.00 | 0.00 | 0.00 | 0.00 |
| 160 | 12.0 | 14.808 | 0.91 | 0.97 | 0.99 | 0.99 | 0.97 | 0.13 | 0.01 | 0.00 | 0.00 |
| 200 | 19.7 | 14.826 | 0.88 | 0.97 | 0.99 | 0.99 | 0.96 | 0.19 | 0.02 | 0.00 | 0.00 |
| 240 | 30.3 | 14.827 | 0.87 | 0.96 | 0.99 | 0.99 | 0.96 | 0.19 | 0.01 | 0.00 | 0.00 |
| 280 | 43.6 | 14.915 | 0.84 | 0.97 | 0.98 | 0.99 | 0.96 | 0.52 | 0.03 | 0.00 | 0.00 |
| 320 | 52.0 | 14.920 | 0.83 | 0.96 | 0.98 | 0.99 | 0.95 | 0.23 | 0.02 | 0.00 | 0.00 |
| 360 | 64.3 | 14.890 | 0.84 | 0.94 | 0.98 | 0.99 | 0.94 | 0.23 | 0.01 | 0.00 | 0.00 |
| 400 | 72.1 | 14.976 | 0.85 | 0.94 | 0.98 | 0.98 | 0.94 | 0.17 | 0.01 | 0.00 | 0.00 |
| 440 | 83.0 | 14.915 | 0.84 | 0.93 | 0.98 | 0.98 | 0.93 | 0.16 | 0.01 | 0.00 | 0.00 |
| 480 | 92.4 | 14.979 | 0.84 | 0.92 | 0.98 | 0.98 | 0.92 | 0.18 | 0.00 | 0.00 | 0.00 |
| 520 | 102.6 | 14.939 | 0.83 | 0.91 | 0.97 | 0.98 | 0.92 | 0.14 | 0.00 | 0.00 | 0.00 |
| 560 | 111.2 | 15.003 | 0.84 | 0.90 | 0.97 | 0.98 | 0.91 | 0.14 | 0.00 | 0.00 | 0.00 |
| 600 | 125.1 | 15.044 | 0.84 | 0.88 | 0.96 | 0.97 | 0.89 | 0.13 | 0.00 | 0.00 | 0.00 |
| 640 | 132.4 | 14.925 | 0.84 | 0.86 | 0.96 | 0.97 | 0.88 | 0.08 | 0.00 | 0.00 | 0.00 |
| 680 | 143.2 | 15.001 | 0.83 | 0.87 | 0.97 | 0.97 | 0.89 | 0.10 | 0.00 | 0.00 | 0.00 |
| 720 | 156.3 | 15.045 | 0.83 | 0.84 | 0.96 | 0.97 | 0.86 | 0.09 | 0.00 | 0.00 | 0.00 |
| 760 | 172.3 | 15.174 | 0.83 | 0.84 | 0.96 | 0.97 | 0.87 | 0.09 | 0.01 | 0.00 | 0.00 |
| 800 | 178.3 | 15.003 | 0.82 | 0.81 | 0.95 | 0.96 | 0.84 | 0.08 | 0.00 | 0.00 | 0.00 |
| 840 | 194.2 | 15.035 | 0.81 | 0.80 | 0.95 | 0.96 | 0.84 | 0.08 | 0.01 | 0.00 | 0.00 |
| 880 | 196.4 | 15.044 | 0.81 | 0.80 | 0.95 | 0.96 | 0.83 | 0.06 | 0.01 | 0.00 | 0.00 |
| 920 | 211.0 | 15.148 | 0.80 | 0.77 | 0.94 | 0.95 | 0.81 | 0.10 | 0.01 | 0.00 | 0.00 |
| 960 | 218.4 | 15.157 | 0.81 | 0.79 | 0.95 | 0.96 | 0.83 | 0.08 | 0.01 | 0.00 | 0.00 |
| 1000 | 223.7 | 15.126 | 0.82 | 0.79 | 0.94 | 0.96 | 0.83 | 0.08 | 0.01 | 0.00 | 0.00 |
| 1040 | 241.5 | 15.235 | 0.82 | 0.76 | 0.94 | 0.95 | 0.80 | 0.08 | 0.01 | 0.00 | 0.00 |
| 1080 | 243.9 | 15.143 | 0.80 | 0.76 | 0.94 | 0.95 | 0.80 | 0.08 | 0.01 | 0.00 | 0.00 |
| 1120 | 267.6 | 15.319 | 0.80 | 0.73 | 0.93 | 0.94 | 0.78 | 0.08 | 0.01 | 0.00 | 0.00 |
| 1160 | 270.8 | 15.122 | 0.79 | 0.70 | 0.92 | 0.94 | 0.76 | 0.08 | 0.01 | 0.00 | 0.00 |
| 1200 | 287.0 | 15.171 | 0.77 | 0.70 | 0.92 | 0.94 | 0.76 | 0.06 | 0.01 | 0.00 | 0.00 |
| 1240 | 301.5 | 15.306 | 0.76 | 0.67 | 0.90 | 0.92 | 0.73 | 0.11 | 0.02 | 0.01 | 0.00 |
| 1280 | 295.7 | 15.280 | 0.78 | 0.68 | 0.91 | 0.92 | 0.74 | 0.09 | 0.01 | 0.00 | 0.00 |
| 1320 | 311.1 | 15.261 | 0.77 | 0.66 | 0.90 | 0.92 | 0.72 | 0.11 | 0.02 | 0.01 | 0.00 |
| 1360 | 337.0 | 15.235 | 0.75 | 0.63 | 0.89 | 0.90 | 0.70 | 0.08 | 0.01 | 0.01 | 0.00 |
| 1400 | 344.3 | 15.373 | 0.76 | 0.65 | 0.89 | 0.91 | 0.72 | 0.10 | 0.01 | 0.01 | 0.00 |
| 1440 | 355.1 | 15.425 | 0.76 | 0.61 | 0.88 | 0.90 | 0.69 | 0.08 | 0.02 | 0.01 | 0.01 |
| 1480 | 377.4 | 15.384 | 0.73 | 0.60 | 0.87 | 0.90 | 0.68 | 0.10 | 0.02 | 0.02 | 0.01 |
| 1520 | 370.4 | 15.400 | 0.76 | 0.61 | 0.87 | 0.91 | 0.69 | 0.08 | 0.02 | 0.01 | 0.01 |
| 1560 | 388.0 | 15.515 | 0.75 | 0.61 | 0.88 | 0.91 | 0.69 | 0.08 | 0.02 | 0.02 | 0.01 |
| 1600 | 388.7 | 15.554 | 0.74 | 0.60 | 0.88 | 0.90 | 0.68 | 0.07 | 0.02 | 0.01 | 0.01 |
| 1640 | 390.7 | 15.477 | 0.74 | 0.59 | 0.87 | 0.91 | 0.68 | 0.09 | 0.02 | 0.01 | 0.01 |
| 1680 | 440.3 | 15.584 | 0.61 | 0.48 | 0.83 | 0.85 | 0.58 | 0.90 | 0.09 | 0.05 | 0.04 |
| 1720 | 483.3 | 16.264 | 0.18 | 0.22 | 0.49 | 0.54 | 0.28 | 12.11 | 1.75 | 1.01 | 1.02 |
| 1760 | 526.5 | 16.856 | 0.06 | 0.06 | 0.23 | 0.22 | 0.09 | 28.12 | 6.58 | 4.46 | 3.32 |
| 1800 | 554.4 | 18.000 | 0.00 | 0.01 | 0.05 | 0.10 | 0.03 | 37.41 | 10.42 | 10.63 | 5.38 |
| 1840 | 577.3 | 19.065 | 0.04 | 0.00 | 0.01 | 0.00 | 0.01 | 42.74 | 11.51 | 10.07 | 6.79 |
| 1880 | 592.8 | 19.895 | 0.00 | 0.01 | 0.02 | 0.00 | 0.01 | 52.15 | 15.60 | 11.64 | 9.58 |
| 1920 | 621.6 | 20.617 | -0.01 | 0.00 | 0.02 | 0.04 | 0.01 | 51.82 | 20.04 | 20.14 | 11.25 |

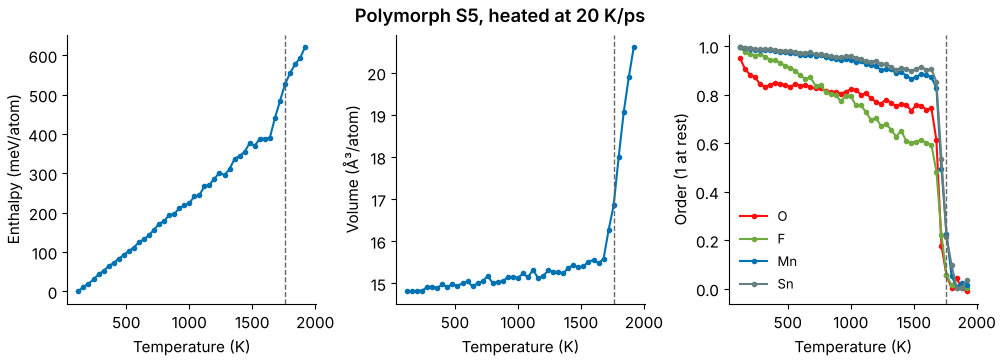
The enthalpy (from the first point), volume and each element's order as polymorph S5 is heated at 20 K/ps in the learned potential. The dashed line, at 1760 K, is where the order's mean over the atoms falls under 0.25 for good.

Heated at 20 K/ps, the crystal lost its order at about 1760 K and flowed from there. A perfect crystal with no surface superheats at this rate, so it would melt below where it flowed.

Another run, with the order's mean over the atoms, and the least move among the elements:

| T (K) | Enthalpy (meV/atom) | V (Å³/atom) | Mean order | Move |
| --- | --- | --- | --- | --- |
| 120 | 0.0 | 14.775 | 0.98 | 0.00 |
| 160 | 9.9 | 14.844 | 0.98 | 0.00 |
| 200 | 21.1 | 14.906 | 0.97 | 0.00 |
| 240 | 31.8 | 14.908 | 0.96 | 0.00 |
| 280 | 40.1 | 14.934 | 0.95 | 0.00 |
| 320 | 50.4 | 14.964 | 0.95 | 0.00 |
| 360 | 59.4 | 14.930 | 0.95 | 0.00 |
| 400 | 72.5 | 14.940 | 0.94 | 0.00 |
| 440 | 80.4 | 14.889 | 0.93 | 0.00 |
| 480 | 90.1 | 14.988 | 0.92 | 0.00 |
| 520 | 101.6 | 14.950 | 0.90 | 0.00 |
| 560 | 115.2 | 15.136 | 0.91 | 0.00 |
| 600 | 121.6 | 15.019 | 0.90 | 0.00 |
| 640 | 131.8 | 15.003 | 0.89 | 0.00 |
| 680 | 150.7 | 15.007 | 0.87 | 0.00 |
| 720 | 152.9 | 15.047 | 0.88 | 0.00 |
| 760 | 163.8 | 15.097 | 0.86 | 0.00 |
| 800 | 169.8 | 15.063 | 0.86 | 0.00 |
| 840 | 191.7 | 15.061 | 0.84 | 0.00 |
| 880 | 202.3 | 15.002 | 0.82 | 0.00 |
| 920 | 206.6 | 15.059 | 0.82 | 0.00 |
| 960 | 223.1 | 15.151 | 0.81 | 0.00 |
| 1000 | 231.7 | 15.296 | 0.82 | 0.00 |
| 1040 | 242.2 | 15.175 | 0.80 | 0.00 |
| 1080 | 257.6 | 15.237 | 0.79 | 0.00 |
| 1120 | 265.9 | 15.297 | 0.79 | 0.00 |
| 1160 | 275.0 | 15.155 | 0.78 | 0.00 |
| 1200 | 285.6 | 15.367 | 0.78 | 0.00 |
| 1240 | 288.0 | 15.198 | 0.76 | 0.00 |
| 1280 | 301.8 | 15.339 | 0.74 | 0.00 |
| 1320 | 323.4 | 15.392 | 0.73 | 0.00 |
| 1360 | 335.3 | 15.283 | 0.73 | 0.01 |
| 1400 | 350.7 | 15.332 | 0.71 | 0.00 |
| 1440 | 359.9 | 15.209 | 0.70 | 0.01 |
| 1480 | 373.4 | 15.298 | 0.68 | 0.01 |
| 1520 | 372.8 | 15.245 | 0.68 | 0.01 |
| 1560 | 396.7 | 15.497 | 0.67 | 0.01 |
| 1600 | 417.0 | 15.574 | 0.63 | 0.01 |
| 1640 | 433.1 | 15.892 | 0.43 | 0.21 |
| 1680 | 488.9 | 17.074 | 0.11 | 1.78 |
| 1720 | 528.7 | 18.924 | 0.01 | 3.82 |
| 1760 | 551.9 | 20.537 | 0.00 | 7.54 |
| 1800 | 584.3 | 21.981 | 0.00 | 9.06 |
| 1840 | 600.5 | 22.987 | 0.00 | 8.73 |
| 1880 | 612.6 | 22.620 | 0.01 | 11.63 |

Another run, with the order's mean over the atoms, and the least move among the elements:

| T (K) | Enthalpy (meV/atom) | V (Å³/atom) | Mean order | Move |
| --- | --- | --- | --- | --- |
| 120 | 0.0 | 14.783 | 0.98 | 0.00 |
| 160 | 10.9 | 14.829 | 0.98 | 0.00 |
| 200 | 19.9 | 14.879 | 0.97 | 0.00 |
| 240 | 31.4 | 14.815 | 0.95 | 0.00 |
| 280 | 41.5 | 14.908 | 0.96 | 0.00 |
| 320 | 53.1 | 14.909 | 0.95 | 0.00 |
| 360 | 63.5 | 14.891 | 0.94 | 0.00 |
| 400 | 73.7 | 14.934 | 0.94 | 0.00 |
| 440 | 83.1 | 14.958 | 0.93 | 0.00 |
| 480 | 91.2 | 14.998 | 0.93 | 0.00 |
| 520 | 103.4 | 14.947 | 0.91 | 0.00 |
| 560 | 115.0 | 15.005 | 0.90 | 0.00 |
| 600 | 125.8 | 15.065 | 0.89 | 0.00 |
| 640 | 133.7 | 14.988 | 0.88 | 0.00 |
| 680 | 146.3 | 14.956 | 0.87 | 0.00 |
| 720 | 160.9 | 15.049 | 0.86 | 0.00 |
| 760 | 167.3 | 15.037 | 0.86 | 0.00 |
| 800 | 177.7 | 15.009 | 0.84 | 0.00 |
| 840 | 184.3 | 15.064 | 0.83 | 0.00 |
| 880 | 192.4 | 15.113 | 0.84 | 0.00 |
| 920 | 207.5 | 15.074 | 0.83 | 0.00 |
| 960 | 224.0 | 15.151 | 0.81 | 0.00 |
| 1000 | 227.7 | 15.004 | 0.81 | 0.00 |
| 1040 | 235.4 | 15.181 | 0.80 | 0.00 |
| 1080 | 244.5 | 15.114 | 0.78 | 0.00 |
| 1120 | 256.9 | 15.116 | 0.79 | 0.00 |
| 1160 | 279.8 | 15.217 | 0.76 | 0.00 |
| 1200 | 290.9 | 15.328 | 0.76 | 0.00 |
| 1240 | 295.1 | 15.175 | 0.75 | 0.00 |
| 1280 | 317.0 | 15.224 | 0.75 | 0.00 |
| 1320 | 318.0 | 15.349 | 0.74 | 0.00 |
| 1360 | 339.5 | 15.374 | 0.71 | 0.01 |
| 1400 | 331.8 | 15.331 | 0.73 | 0.01 |
| 1440 | 355.0 | 15.409 | 0.71 | 0.01 |
| 1480 | 372.3 | 15.401 | 0.70 | 0.01 |
| 1520 | 388.6 | 15.602 | 0.69 | 0.01 |
| 1560 | 387.1 | 15.395 | 0.68 | 0.02 |
| 1600 | 392.9 | 15.445 | 0.68 | 0.01 |
| 1640 | 407.9 | 15.478 | 0.64 | 0.02 |
| 1680 | 427.4 | 15.486 | 0.64 | 0.01 |
| 1720 | 438.6 | 15.581 | 0.62 | 0.02 |
| 1760 | 463.1 | 15.784 | 0.56 | 0.03 |
| 1800 | 499.9 | 16.066 | 0.22 | 0.87 |
| 1840 | 509.7 | 17.385 | 0.06 | 2.73 |
| 1880 | 541.6 | 18.719 | 0.05 | 2.51 |
| 1920 | 588.7 | 19.809 | 0.02 | 3.63 |
| 1960 | 618.3 | 21.156 | 0.02 | 6.92 |
| 2000 | 649.7 | 22.440 | 0.00 | 18.56 |

Read in the same way, the runs give:

| Run | Order lost (K) | Flows (K) |
| --- | --- | --- |
| 1 | 1760 | 1760 |
| 2 | 1680 | 1680 |
| 3 | 1800 | 1840 |

Over 3 independent heating runs the order was lost at 1747 ± 35 K. That error is the runs' scatter, and leaves out the potential's own. It is the standard error of the mean, or half the step between rows if that is larger.

### The crystal beside its own melt

A second copy of the box was melted, and cooled to 1240 K. That melt and the crystal were each followed there for 8 ps at zero pressure. The enthalpy is from the crystal at rest. Errors are from five blocks, and are doubled, since blocks so short are correlated.

|  | Enthalpy (meV/atom) | V (Å³/atom) |
| --- | --- | --- |
| Crystal | 327.0 ± 7.2 | 15.222 ± 0.027 |
| Melt | 433.2 ± 7.5 | 19.884 ± 0.072 |

So the heat of melting at that temperature is 433.2 − 327.0 = 106 ± 10 meV per atom, and the volume changes by 19.884/15.222 − 1 = 31%. A melt that is thick at that temperature may not have had time to settle, which those errors leave out.

A surface takes away the barrier to melting, so such a melt was stacked on a slab of the crystal 33.2 Å thick, cut across the b axis where that leaves the least dipole. That gave 864 atoms, 55.9 Å long, with two interfaces of 265 Å². Copies settled for 4 ps at each temperature and then ran for 40 ps at zero pressure. Melting takes up heat and freezing gives it out, so the enthalpy shows which side grows. The table has it in meV per atom, from the mean of each run's first three values.

| Time (ps) | 990 K | 1110 K | 1230 K | 1360 K | 1480 K | 1600 K |
| --- | --- | --- | --- | --- | --- | --- |
| 1 | -1.5 | 0.7 | 6.9 | 6.6 | 6.6 | -0.3 |
| 3 | 2.4 | 0.3 | -4.4 | 1.3 | -4.9 | -2.8 |
| 5 | -0.9 | -1.1 | -2.4 | -7.9 | -1.7 | 3.2 |
| 7 | -0.7 | 0.4 | -14.5 | -0.4 | 3.9 | 7.4 |
| 9 | 1.7 | -4.5 | -6.8 | -5.4 | 6.2 | 2.8 |
| 11 | -14.2 | -1.3 | -8.3 | -8.5 | 8.8 | 5.7 |
| 13 | -6.6 | -1.7 | -7.7 | -4.1 | 11.9 | 1.4 |
| 15 | -4.7 | -6.3 | -16.3 | -1.8 | 14.4 | 21.8 |
| 17 | -3.9 | -0.1 | -11.6 | -3.0 | 3.8 | 25.0 |
| 19 | -10.1 | -9.0 | -11.9 | 8.0 | 10.3 | 31.6 |
| 21 | -13.1 | -3.9 | -13.4 | 4.9 | 19.7 | 31.1 |
| 23 | -13.4 | -2.3 | -13.0 | 4.0 | 14.5 | 33.3 |
| 25 | -8.9 | -2.8 | -10.7 | 7.0 | 19.8 | 43.0 |
| 27 | -8.7 | -7.0 | -7.8 | 5.5 | 20.7 | 33.2 |
| 29 | -13.3 | -9.2 | -9.3 | 6.0 | 15.3 | 37.0 |
| 31 | -8.8 | -2.3 | -10.8 | 15.1 | 24.2 | 44.7 |
| 33 | -13.0 | -13.3 | -7.2 | 17.8 | 24.3 | 38.8 |
| 35 | -15.8 | -10.3 | -2.2 | 7.2 | 22.3 | 36.5 |
| 37 | -18.3 | -1.8 | -11.7 | 19.2 | 10.2 | 43.7 |
| 39 | -16.8 | -9.6 | -12.7 | 19.0 | 19.6 | 38.5 |

The mean of the last three values, over the heat of melting of 106 meV per atom, is the run's rise, which is about the share of the box that melted between those times. It misses what melted sooner, so it can be small in a hot run whose slab has gone. Its error is from the scatter between successive values, taken 1.6 times since they are correlated. The table also gives the share of each element's atoms in the slab that ended within 1.5 Å of where they began, and the share of the melt's atoms within 0.7 Å of the crystal's lattice, carried on beyond its faces, at the start and at the end. A run melts if its rise is over 6% and over twice its error. If instead no element kept 30% of its places, its slab counts as gone, by melting while it settled, provided that a colder run melted. Otherwise it has only left its places, as sliding would do too. It grows if half the melt ends on the lattice, or if the enthalpy fell by 6% and the share on the lattice rose by 10 points, since a cold melt also gives out heat by relaxing.

| T (K) | Rise (%) | O kept (%) | F kept (%) | Mn kept (%) | Sn kept (%) | Melt on the lattice (%) | Verdict |
| --- | --- | --- | --- | --- | --- | --- | --- |
| 990 | -16 ± 4 | 75 | 99 | 100 | 100 | 4 to 8 | steady |
| 1110 | -7 ± 5 | 75 | 95 | 100 | 100 | 4 to 9 | steady |
| 1230 | -8 ± 5 | 66 | 90 | 100 | 100 | 5 to 9 | steady |
| 1360 | 14 ± 5 | 0 | 3 | 5 | 6 | 6 to 3 | melts |
| 1480 | 16 ± 6 | 0 | 23 | 41 | 44 | 4 to 5 | melts |
| 1600 | 37 ± 6 | 0 | 1 | 2 | 2 | 6 to 3 | melts |

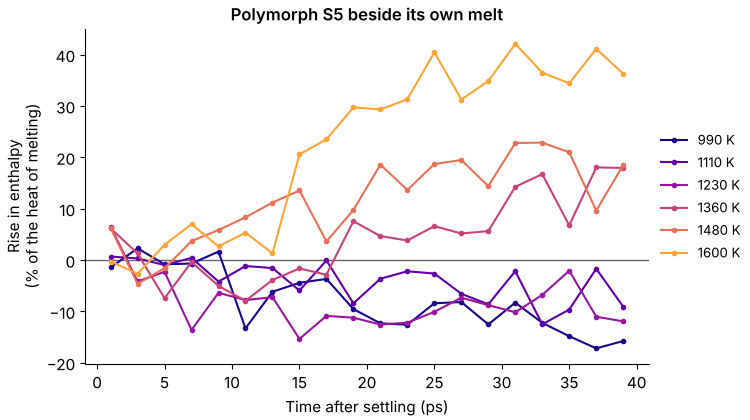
The enthalpy of a box of polymorph S5 and its melt against time, at 6 temperatures, from each run's start and as a share of the heat of melting. A rising line is melting, and a falling one is growth or a relaxing melt. A level line is a slab that neither melts nor grows, or one that has already gone.

Beside its own melt it melted from 1360 K, and at 1230 K did not clearly melt in 40 ps. It was never seen to grow, so the melting point may be well below 1360 K, and below runs in which the slab stood. A complex crystal grows far more slowly than it melts, and a slab this thin can melt a little below the bulk. This is melting to a liquid of the same composition, and a real sample may first split into other compounds, which takes longer than any of these runs.

### Runs at fixed temperatures

Independent runs began from the crystal at rest. Each settled for 10 ps and was measured for 20 ps at zero pressure, and then ran for 20 ps in its mean cell with a weak thermostat, so that the vibrations are undisturbed. The temperatures were chosen from the runs above. The enthalpy is measured from the crystal at rest, and errors are from five blocks.

| T set (K) | T found (K) | Enthalpy (meV/atom) | V (Å³/atom) | a (Å) | b (Å) | c (Å) | α (°) | β (°) | γ (°) |
| --- | --- | --- | --- | --- | --- | --- | --- | --- | --- |
| 300 | 297 | 77.8 ± 0.6 | 14.928 ± 0.006 | 8.135 ± 0.003 | 8.133 ± 0.003 | 8.124 ± 0.003 | 90.13 ± 0.12 | 89.72 ± 0.08 | 90.14 ± 0.04 |
| 550 | 542 | 141.3 ± 0.8 | 14.996 ± 0.013 | 8.146 ± 0.005 | 8.141 ± 0.005 | 8.142 ± 0.004 | 90.29 ± 0.16 | 90.11 ± 0.15 | 89.99 ± 0.29 |
| 775 | 775 | 201.7 ± 2.0 | 15.063 ± 0.010 | 8.162 ± 0.010 | 8.151 ± 0.009 | 8.153 ± 0.011 | 90.24 ± 0.21 | 90.13 ± 0.23 | 90.02 ± 0.22 |
| 1000 | 993 | 259.2 ± 1.5 | 15.121 ± 0.020 | 8.172 ± 0.004 | 8.185 ± 0.014 | 8.141 ± 0.012 | 89.28 ± 0.25 | 89.99 ± 0.31 | 89.76 ± 0.21 |
| 1250 | 1242 | 327.9 ± 4.8 | 15.282 ± 0.038 | 8.246 ± 0.038 | 8.171 ± 0.013 | 8.169 ± 0.017 | 89.84 ± 0.31 | 89.79 ± 0.21 | 90.52 ± 0.27 |

A run that is still changing shows a drift. These are successive tenths of each measured stretch, as the enthalpy in meV per atom and V in Å³ per atom.

| Tenth | 300 K | 550 K | 775 K | 1000 K | 1250 K |
| --- | --- | --- | --- | --- | --- |
| 1 | 78.3, 14.962 | 140.4, 15.006 | 204.2, 15.052 | 264.1, 15.141 | 352.0, 15.480 |
| 2 | 80.2, 14.919 | 139.7, 14.936 | 210.5, 15.062 | 259.7, 15.178 | 340.0, 15.319 |
| 3 | 77.9, 14.913 | 142.5, 14.992 | 201.2, 15.044 | 251.9, 15.115 | 331.3, 15.262 |
| 4 | 77.8, 14.951 | 143.9, 14.975 | 193.5, 15.047 | 259.2, 15.169 | 321.5, 15.198 |
| 5 | 74.8, 14.932 | 138.7, 15.021 | 201.0, 15.069 | 261.2, 15.074 | 324.7, 15.208 |
| 6 | 76.6, 14.951 | 139.2, 15.062 | 201.4, 15.017 | 261.6, 15.023 | 309.6, 15.249 |
| 7 | 78.3, 14.894 | 139.7, 15.004 | 198.4, 15.047 | 262.0, 15.062 | 329.9, 15.252 |
| 8 | 78.1, 14.924 | 144.2, 15.003 | 196.2, 15.094 | 261.8, 15.160 | 321.5, 15.434 |
| 9 | 78.2, 14.891 | 144.3, 15.017 | 202.5, 15.117 | 257.0, 15.151 | 320.0, 15.211 |
| 10 | 77.8, 14.947 | 140.7, 14.942 | 208.1, 15.079 | 253.6, 15.136 | 328.8, 15.204 |

Straight lines were put through the runs at 300, 550, 775, 1000 and 1250 K. They take the two coldest runs, and further ones for as long as the framework stands, no element diffuses and the relaxed frame stays within 3 meV per atom of the coldest's (below). A line's slope is Σ (T − T̄) y / Σ (T − T̄)², where T is the temperature found and Σ (T − T̄)² = 548251 K². With y = ln V, the volume's expansion is 12.929/548251 = 24 ± 3 × 10⁻⁶/K. The same for a, b and c gives 13 ± 4, 6 ± 2 and 5 ± 2 × 10⁻⁶/K. With y the enthalpy in meV, the heat capacity is 144767/548251 = 0.2641 meV/K per atom, or 3.06 ± 0.05 k. The errors are from the blocks' errors, or from the points' scatter about the line where that is larger. These are means over that range with classical nuclei, and a classical harmonic crystal has exactly 3 k.

### Whether it survives

The last frame of each run was relaxed at 0 K, cell and all. A crystal that only vibrated returns to its starting energy, one that gathered defects ends above it, and an end below it is a lower structure or distortion that this box can hold. The framework counts as standing if the order's mean over the atoms is over 0.2 and some element's is over 0.3.

| T (K) | O order | F order | Mn order | Sn order | Mean order | Relaxed energy (meV/atom) | Relaxed V (Å³/atom) | Atoms off their sites |
| --- | --- | --- | --- | --- | --- | --- | --- | --- |
| 300 | 0.85 | 0.96 | 0.98 | 0.99 | 0.95 | 0.0 | 14.735 | 22 O |
| 550 | 0.84 | 0.88 | 0.97 | 0.97 | 0.89 | 1.0 | 14.849 | 24 O |
| 775 | 0.82 | 0.83 | 0.95 | 0.96 | 0.85 | -0.1 | 14.746 | 18 O |
| 1000 | 0.79 | 0.74 | 0.93 | 0.94 | 0.79 | 0.8 | 14.826 | 26 O |
| 1250 | 0.73 | 0.68 | 0.91 | 0.93 | 0.74 | 1.2 | 14.835 | 22 O |

The framework stood for 50 ps at 300, 550, 775, 1000 and 1250 K. That from 1250 K ended 1.2 meV per atom above the starting structure, with 22 atoms more than 0.7 Å from any starting site of their element, and 550 and 1000 K gave a higher state too. That from 300 K ended level with the starting structure, with 22 atoms more than 0.7 Å from any starting site of their element, and 775 K gave such a state too. Most O atoms were at some time over 1 Å from their first site at 300, 550, 775, 1000 and 1250 K, though no D was resolved. Wide swings, groups that turn or tilt, and a few hops can each do that. No element's own diffusion was resolved while the framework stood.

### Thermal motion

The atoms' paths were followed over the last 40 ps of each run.

The mean squared displacement of O, in Å²:

| Time (ps) | 300 K | 550 K | 775 K | 1000 K | 1250 K |
| --- | --- | --- | --- | --- | --- |
| 0.05 | 0.081 | 0.149 | 0.210 | 0.267 | 0.340 |
| 0.10 | 0.209 | 0.386 | 0.541 | 0.682 | 0.862 |
| 0.15 | 0.294 | 0.546 | 0.752 | 0.932 | 1.166 |
| 0.25 | 0.414 | 0.740 | 0.949 | 1.110 | 1.329 |
| 0.45 | 0.616 | 0.943 | 1.063 | 1.123 | 1.296 |
| 0.75 | 0.724 | 0.920 | 1.009 | 1.085 | 1.267 |
| 1.35 | 0.788 | 0.917 | 1.013 | 1.098 | 1.310 |
| 2.30 | 0.824 | 0.929 | 0.997 | 1.100 | 1.316 |
| 4.00 | 0.815 | 0.930 | 1.002 | 1.070 | 1.374 |
| 6.00 | 0.823 | 0.924 | 0.995 | 1.130 | 1.443 |
| 8.00 | 0.778 | 0.903 | 1.003 | 1.077 | 1.543 |
| 10.00 | 0.801 | 0.916 | 0.972 | 1.110 | 1.565 |
| 12.00 | 0.824 | 0.917 | 0.991 | 1.068 | 1.762 |
| 14.00 | 0.764 | 0.905 | 0.984 | 1.120 | 1.795 |
| 16.00 | 0.848 | 0.932 | 1.013 | 1.050 | 1.941 |

The mean squared displacement of F, in Å²:

| Time (ps) | 300 K | 550 K | 775 K | 1000 K | 1250 K |
| --- | --- | --- | --- | --- | --- |
| 0.05 | 0.053 | 0.097 | 0.139 | 0.180 | 0.232 |
| 0.10 | 0.109 | 0.198 | 0.277 | 0.357 | 0.460 |
| 0.15 | 0.130 | 0.237 | 0.330 | 0.426 | 0.557 |
| 0.25 | 0.148 | 0.262 | 0.356 | 0.460 | 0.611 |
| 0.45 | 0.135 | 0.218 | 0.297 | 0.375 | 0.507 |
| 0.75 | 0.123 | 0.204 | 0.282 | 0.367 | 0.502 |
| 1.35 | 0.138 | 0.225 | 0.305 | 0.392 | 0.532 |
| 2.30 | 0.136 | 0.219 | 0.298 | 0.389 | 0.532 |
| 4.00 | 0.136 | 0.218 | 0.303 | 0.386 | 0.542 |
| 6.00 | 0.132 | 0.216 | 0.286 | 0.374 | 0.548 |
| 8.00 | 0.132 | 0.209 | 0.286 | 0.355 | 0.570 |
| 10.00 | 0.129 | 0.203 | 0.291 | 0.369 | 0.584 |
| 12.00 | 0.129 | 0.212 | 0.290 | 0.367 | 0.613 |
| 14.00 | 0.131 | 0.213 | 0.290 | 0.376 | 0.629 |
| 16.00 | 0.136 | 0.210 | 0.297 | 0.372 | 0.627 |

The mean squared displacement of Mn, in Å²:

| Time (ps) | 300 K | 550 K | 775 K | 1000 K | 1250 K |
| --- | --- | --- | --- | --- | --- |
| 0.05 | 0.024 | 0.046 | 0.066 | 0.086 | 0.111 |
| 0.10 | 0.042 | 0.084 | 0.126 | 0.173 | 0.238 |
| 0.15 | 0.037 | 0.077 | 0.120 | 0.173 | 0.260 |
| 0.25 | 0.064 | 0.119 | 0.167 | 0.220 | 0.298 |
| 0.45 | 0.058 | 0.111 | 0.158 | 0.203 | 0.279 |
| 0.75 | 0.044 | 0.079 | 0.116 | 0.164 | 0.240 |
| 1.35 | 0.054 | 0.106 | 0.153 | 0.201 | 0.280 |
| 2.30 | 0.051 | 0.097 | 0.140 | 0.190 | 0.268 |
| 4.00 | 0.052 | 0.101 | 0.143 | 0.194 | 0.269 |
| 6.00 | 0.049 | 0.092 | 0.136 | 0.186 | 0.265 |
| 8.00 | 0.046 | 0.090 | 0.124 | 0.169 | 0.246 |
| 10.00 | 0.042 | 0.083 | 0.125 | 0.166 | 0.260 |
| 12.00 | 0.045 | 0.089 | 0.131 | 0.185 | 0.265 |
| 14.00 | 0.044 | 0.090 | 0.141 | 0.178 | 0.225 |
| 16.00 | 0.045 | 0.097 | 0.140 | 0.167 | 0.226 |

The mean squared displacement of Sn, in Å²:

| Time (ps) | 300 K | 550 K | 775 K | 1000 K | 1250 K |
| --- | --- | --- | --- | --- | --- |
| 0.05 | 0.010 | 0.019 | 0.027 | 0.035 | 0.046 |
| 0.10 | 0.025 | 0.046 | 0.065 | 0.087 | 0.114 |
| 0.15 | 0.038 | 0.072 | 0.102 | 0.137 | 0.184 |
| 0.25 | 0.051 | 0.097 | 0.139 | 0.188 | 0.262 |
| 0.45 | 0.047 | 0.085 | 0.120 | 0.156 | 0.219 |
| 0.75 | 0.035 | 0.064 | 0.093 | 0.128 | 0.185 |
| 1.35 | 0.046 | 0.087 | 0.121 | 0.158 | 0.218 |
| 2.30 | 0.044 | 0.079 | 0.111 | 0.151 | 0.207 |
| 4.00 | 0.044 | 0.082 | 0.116 | 0.150 | 0.203 |
| 6.00 | 0.042 | 0.073 | 0.101 | 0.139 | 0.195 |
| 8.00 | 0.039 | 0.074 | 0.097 | 0.126 | 0.184 |
| 10.00 | 0.036 | 0.066 | 0.100 | 0.127 | 0.200 |
| 12.00 | 0.039 | 0.072 | 0.098 | 0.132 | 0.190 |
| 14.00 | 0.037 | 0.072 | 0.108 | 0.141 | 0.184 |
| 16.00 | 0.037 | 0.076 | 0.109 | 0.134 | 0.172 |

U is the variance of an atom's position along one direction, for the atoms that kept to one site, with their mean position over each picosecond within 1 Å of it, and B = 8π²U is the thermal factor that diffraction would measure. Their errors are from the scatter among copies of one site, and from how far the run was off its temperature, and are doubled, since the copies don't move independently. The counts and the furthest move compare an atom's mean position in the last picosecond with that in the first, so they leave out vibration and fast turning. D is a sixth of the slope of the mean squared displacement, between a tenth and four tenths of the run. It is resolved if it's over three times its error, from resampling the atoms, and ten atoms went beyond 2 Å, or if it's over twice its error and five went beyond 6 Å. The element then diffuses if two went beyond 6 Å, and otherwise D is an upper limit. Short of that, it changes place if any atom went beyond 2 Å, and strays if over a quarter of its atoms didn't keep to one site. Otherwise it vibrates, off its site if half its atoms ended over 0.5 Å from any.

| T (K) | Element | Atoms | Kept one site | Median from a site (Å) | U (Å²) | B (Å²) | Over 2 Å | Over 6 Å | Furthest (Å) | D (cm²/s) | Verdict |
| --- | --- | --- | --- | --- | --- | --- | --- | --- | --- | --- | --- |
| 300 | O | 32 | 0 | 0.61 | none | none | 0 | 0 | 0.9 | not resolved | strays |
| 300 | F | 192 | 192 | 0.27 | 0.0216 ± 0.0005 | 1.71 ± 0.04 | 0 | 0 | 0.2 | not resolved | vibrates |
| 300 | Mn | 32 | 32 | 0.03 | 0.0077 ± 0.0002 | 0.61 ± 0.02 | 0 | 0 | 0.1 | not resolved | vibrates |
| 300 | Sn | 32 | 32 | 0.02 | 0.0064 ± 0.0002 | 0.50 ± 0.02 | 0 | 0 | 0.1 | not resolved | vibrates |
| 550 | O | 32 | 0 | 0.55 | none | none | 0 | 0 | 0.9 | not resolved | strays |
| 550 | F | 192 | 192 | 0.25 | 0.0351 ± 0.0010 | 2.77 ± 0.08 | 0 | 0 | 0.2 | not resolved | vibrates |
| 550 | Mn | 32 | 32 | 0.04 | 0.0148 ± 0.0005 | 1.17 ± 0.04 | 0 | 0 | 0.1 | not resolved | vibrates |
| 550 | Sn | 32 | 32 | 0.03 | 0.0119 ± 0.0004 | 0.94 ± 0.03 | 0 | 0 | 0.1 | not resolved | vibrates |
| 775 | O | 32 | 0 | 0.54 | none | none | 0 | 0 | 0.7 | not resolved | strays |
| 775 | F | 192 | 192 | 0.21 | 0.0479 ± 0.0003 | 3.78 ± 0.03 | 0 | 0 | 0.2 | not resolved | vibrates |
| 775 | Mn | 32 | 32 | 0.04 | 0.0216 ± 0.0004 | 1.71 ± 0.03 | 0 | 0 | 0.1 | not resolved | vibrates |
| 775 | Sn | 32 | 32 | 0.04 | 0.0169 ± 0.0003 | 1.33 ± 0.03 | 0 | 0 | 0.1 | not resolved | vibrates |
| 1000 | O | 32 | 0 | 0.55 | none | none | 0 | 0 | 0.9 | not resolved | strays |
| 1000 | F | 192 | 192 | 0.24 | 0.0617 ± 0.0009 | 4.87 ± 0.07 | 0 | 0 | 0.3 | not resolved | vibrates |
| 1000 | Mn | 32 | 32 | 0.06 | 0.0295 ± 0.0006 | 2.33 ± 0.05 | 0 | 0 | 0.1 | not resolved | vibrates |
| 1000 | Sn | 32 | 32 | 0.05 | 0.0226 ± 0.0005 | 1.78 ± 0.04 | 0 | 0 | 0.1 | not resolved | vibrates |
| 1250 | O | 32 | 0 | 0.52 | none | none | 2 | 0 | 4.4 | not resolved | changes place |
| 1250 | F | 192 | 184 | 0.21 | 0.0826 ± 0.0013 | 6.52 ± 0.10 | 8 | 0 | 2.9 | not resolved | changes place |
| 1250 | Mn | 32 | 32 | 0.06 | 0.0423 ± 0.0011 | 3.34 ± 0.08 | 0 | 0 | 0.3 | not resolved | vibrates |
| 1250 | Sn | 32 | 32 | 0.08 | 0.0319 ± 0.0008 | 2.52 ± 0.06 | 0 | 0 | 0.2 | not resolved | vibrates |

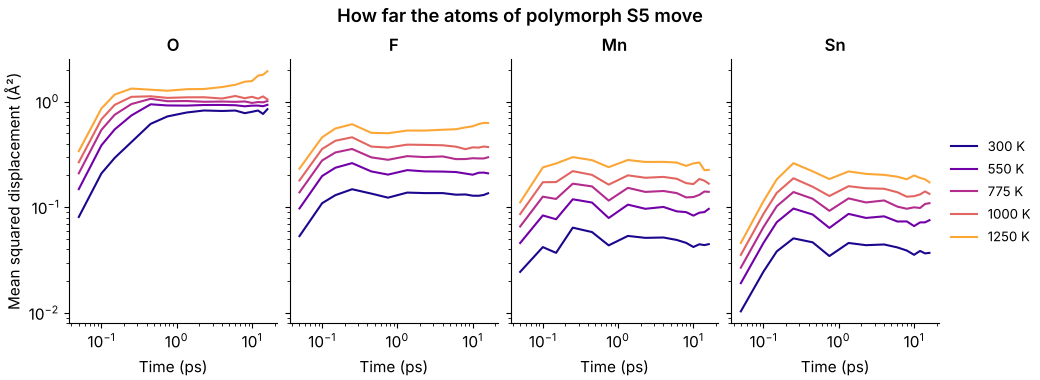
Each element's mean squared displacement against time in polymorph S5, with no defects put in. A level line is bounded motion, such as vibration or a group's turning, and one that keeps rising is hopping, diffusion or the sliding of layers or chains.

### Radial distributions

g(r) is the density of one element's atoms at a distance r from another's, over their mean density. It was gathered in the mean cell in steps of 0.05 Å, and is printed in steps of 0.1 Å from the first that isn't empty.

At 300 K:

| r (Å) | O–O | O–F | O–Mn | O–Sn | F–F | F–Mn | F–Sn | Mn–Mn | Mn–Sn | Sn–Sn |
| --- | --- | --- | --- | --- | --- | --- | --- | --- | --- | --- |
| 1.15 | 36.88 | 0 | 0 | 0 | 0 | 0 | 0 | 0 | 0 | 0 |
| 1.25 | 37.31 | 0 | 0 | 0 | 0 | 0 | 0 | 0 | 0 | 0 |
| 1.35 | 0 | 0 | 0 | 0 | 0 | 0 | 0 | 0 | 0 | 0 |
| 1.45 | 0 | 0 | 0 | 0 | 0 | 0 | 0 | 0 | 0 | 0 |
| 1.55 | 0 | 0 | 0 | 0 | 0 | 0 | 0 | 0 | 0 | 0 |
| 1.65 | 0 | 0 | 0 | 0 | 0 | 0 | 0 | 0 | 0 | 0 |
| 1.75 | 0 | 0 | 0 | 0 | 0 | 0 | 0 | 0 | 0 | 0 |
| 1.85 | 0 | 0 | 0 | 0 | 0 | 0 | 1.45 | 0 | 0 | 0 |
| 1.95 | 0 | 0 | 0 | 0 | 0 | 0.71 | 21.66 | 0 | 0 | 0 |
| 2.05 | 0 | 0 | 0 | 0 | 0 | 8.26 | 4.65 | 0 | 0 | 0 |
| 2.15 | 0 | 0 | 0 | 0 | 0 | 10.70 | 0.02 | 0 | 0 | 0 |
| 2.25 | 0 | 0.02 | 0 | 0 | 0 | 3.44 | 0 | 0 | 0 | 0 |
| 2.35 | 0 | 0.29 | 0 | 0 | 0 | 0.44 | 0 | 0 | 0 | 0 |
| 2.45 | 0.02 | 1.37 | 0 | 0 | 0.07 | 0.03 | 0 | 0 | 0 | 0 |
| 2.55 | 0 | 2.81 | 0.05 | 0 | 0.64 | 0 | 0 | 0 | 0 | 0 |
| 2.65 | 0.15 | 3.66 | 0.29 | 0 | 2.39 | 0 | 0 | 0 | 0 | 0 |
| 2.75 | 0.25 | 3.23 | 0.50 | 0 | 4.03 | 0 | 0 | 0 | 0 | 0 |
| 2.85 | 0.31 | 2.60 | 1.43 | 0.06 | 3.74 | 0 | 0 | 0 | 0 | 0 |
| 2.95 | 0.61 | 1.95 | 2.41 | 0.42 | 2.61 | 0 | 0 | 0 | 0 | 0 |
| 3.05 | 0.78 | 1.59 | 3.27 | 1.64 | 1.69 | 0 | 0 | 0 | 0 | 0 |
| 3.15 | 1.10 | 1.31 | 3.19 | 3.61 | 1.07 | 0 | 0 | 0 | 0 | 0 |
| 3.25 | 1.37 | 1.19 | 2.92 | 4.21 | 0.58 | 0 | 0 | 0 | 0 | 0 |
| 3.35 | 1.31 | 1.11 | 2.62 | 4.10 | 0.32 | 0 | 0 | 0 | 0 | 0 |
| 3.45 | 1.19 | 1.08 | 2.53 | 3.05 | 0.18 | 0 | 0 | 0 | 0 | 0 |
| 3.55 | 1.59 | 1.02 | 2.68 | 2.60 | 0.18 | 0 | 0 | 0 | 0 | 0 |
| 3.65 | 1.45 | 0.75 | 2.68 | 2.23 | 0.28 | 0 | 0 | 0 | 0 | 0 |
| 3.75 | 1.63 | 0.41 | 2.87 | 2.21 | 0.39 | 0 | 0 | 0 | 0 | 0 |
| 3.85 | 1.78 | 0.17 | 2.91 | 2.38 | 0.91 | 0.01 | 0 | 0 | 0.46 | 0 |
| 3.95 | 1.63 | 0.04 | 2.43 | 2.22 | 1.20 | 0.03 | 0.02 | 0 | 7.21 | 0 |
| 4.05 | 1.52 | 0.01 | 1.50 | 1.85 | 0.71 | 0.19 | 0.11 | 0 | 18.49 | 0 |
| 4.15 | 1.17 | 0.04 | 0.78 | 1.52 | 0.82 | 0.63 | 0.41 | 0 | 10.79 | 0 |
| 4.25 | 1.57 | 0.17 | 0.30 | 0.90 | 0.97 | 1.71 | 1.11 | 0 | 1.73 | 0 |
| 4.35 | 1.34 | 0.43 | 0.10 | 0.38 | 0.64 | 3.22 | 2.31 | 0 | 0.10 | 0 |
| 4.45 | 1.08 | 0.89 | 0.01 | 0.11 | 0.49 | 4.55 | 3.45 | 0 | 0 | 0 |
| 4.55 | 0.91 | 1.36 | 0 | 0.01 | 0.60 | 4.66 | 4.04 | 0 | 0 | 0 |
| 4.65 | 1.01 | 1.65 | 0 | 0 | 0.88 | 3.42 | 3.66 | 0 | 0 | 0 |
| 4.75 | 0.81 | 1.72 | 0 | 0 | 1.29 | 1.79 | 2.73 | 0 | 0 | 0 |
| 4.85 | 0.69 | 1.58 | 0 | 0 | 1.64 | 0.66 | 1.54 | 0 | 0 | 0 |
| 4.95 | 0.57 | 1.40 | 0 | 0 | 1.82 | 0.16 | 0.69 | 0 | 0 | 0 |
| 5.05 | 0.48 | 1.36 | 0 | 0 | 1.77 | 0.03 | 0.26 | 0 | 0 | 0 |
| 5.15 | 0.32 | 1.24 | 0 | 0 | 1.47 | 0 | 0.07 | 0 | 0 | 0 |
| 5.25 | 0.18 | 1.28 | 0 | 0 | 1.09 | 0 | 0.01 | 0 | 0 | 0.01 |
| 5.35 | 0.14 | 1.18 | 0 | 0 | 0.81 | 0 | 0.01 | 0.12 | 0 | 0.24 |
| 5.45 | 0.05 | 1.09 | 0 | 0 | 0.79 | 0.01 | 0.03 | 0.81 | 0 | 1.37 |
| 5.55 | 0.02 | 0.93 | 0 | 0 | 0.94 | 0.03 | 0.13 | 3.74 | 0 | 4.77 |
| 5.65 | 0 | 0.82 | 0 | 0 | 1.12 | 0.13 | 0.35 | 9.34 | 0 | 8.41 |
| 5.75 | 0 | 0.72 | 0.01 | 0.03 | 1.15 | 0.40 | 0.75 | 11.71 | 0 | 10.19 |
| 5.85 | 0 | 0.67 | 0.06 | 0.09 | 1.03 | 1.12 | 1.36 | 8.98 | 0 | 8.23 |
| 5.95 | 0 | 0.73 | 0.22 | 0.32 | 0.81 | 2.62 | 1.89 | 3.39 | 0 | 4.18 |

At 550 K:

| r (Å) | O–O | O–F | O–Mn | O–Sn | F–F | F–Mn | F–Sn | Mn–Mn | Mn–Sn | Sn–Sn |
| --- | --- | --- | --- | --- | --- | --- | --- | --- | --- | --- |
| 1.15 | 36.72 | 0 | 0 | 0 | 0 | 0 | 0 | 0 | 0 | 0 |
| 1.25 | 37.50 | 0 | 0 | 0 | 0 | 0 | 0 | 0 | 0 | 0 |
| 1.35 | 0 | 0 | 0 | 0 | 0 | 0 | 0 | 0 | 0 | 0 |
| 1.45 | 0 | 0 | 0 | 0 | 0 | 0 | 0 | 0 | 0 | 0 |
| 1.55 | 0 | 0 | 0 | 0 | 0 | 0 | 0 | 0 | 0 | 0 |
| 1.65 | 0 | 0 | 0 | 0 | 0 | 0 | 0 | 0 | 0 | 0 |
| 1.75 | 0 | 0 | 0 | 0 | 0 | 0 | 0 | 0 | 0 | 0 |
| 1.85 | 0 | 0 | 0 | 0 | 0 | 0.06 | 2.82 | 0 | 0 | 0 |
| 1.95 | 0 | 0 | 0 | 0 | 0 | 1.84 | 17.80 | 0 | 0 | 0 |
| 2.05 | 0 | 0 | 0 | 0 | 0 | 7.09 | 6.80 | 0 | 0 | 0 |
| 2.15 | 0 | 0.01 | 0 | 0 | 0 | 8.31 | 0.34 | 0 | 0 | 0 |
| 2.25 | 0 | 0.14 | 0 | 0 | 0 | 4.41 | 0 | 0 | 0 | 0 |
| 2.35 | 0 | 0.70 | 0.01 | 0 | 0.04 | 1.31 | 0 | 0 | 0 | 0 |
| 2.45 | 0 | 1.74 | 0.11 | 0 | 0.28 | 0.32 | 0 | 0 | 0 | 0 |
| 2.55 | 0.02 | 2.59 | 0.16 | 0 | 1.09 | 0.06 | 0 | 0 | 0 | 0 |
| 2.65 | 0.27 | 2.98 | 0.47 | 0 | 2.45 | 0.01 | 0 | 0 | 0 | 0 |
| 2.75 | 0.23 | 2.76 | 0.86 | 0.06 | 3.37 | 0 | 0 | 0 | 0 | 0 |
| 2.85 | 0.48 | 2.40 | 1.73 | 0.22 | 3.31 | 0 | 0 | 0 | 0 | 0 |
| 2.95 | 0.56 | 2.08 | 2.04 | 0.86 | 2.47 | 0 | 0 | 0 | 0 | 0 |
| 3.05 | 0.65 | 1.62 | 2.67 | 1.80 | 1.67 | 0 | 0 | 0 | 0 | 0 |
| 3.15 | 0.86 | 1.46 | 2.61 | 3.11 | 1.12 | 0 | 0 | 0 | 0 | 0 |
| 3.25 | 1.00 | 1.39 | 2.86 | 3.39 | 0.74 | 0 | 0 | 0 | 0 | 0 |
| 3.35 | 1.20 | 1.14 | 2.72 | 3.39 | 0.48 | 0 | 0 | 0 | 0 | 0 |
| 3.45 | 1.07 | 1.10 | 2.93 | 3.37 | 0.34 | 0 | 0 | 0 | 0 | 0 |
| 3.55 | 1.47 | 0.90 | 2.77 | 2.90 | 0.30 | 0 | 0 | 0 | 0 | 0 |
| 3.65 | 1.40 | 0.66 | 2.77 | 2.67 | 0.32 | 0 | 0 | 0 | 0 | 0 |
| 3.75 | 1.58 | 0.47 | 2.58 | 2.31 | 0.43 | 0.02 | 0.01 | 0 | 0.12 | 0 |
| 3.85 | 1.57 | 0.25 | 2.42 | 2.34 | 0.81 | 0.06 | 0.03 | 0 | 1.75 | 0 |
| 3.95 | 1.68 | 0.13 | 2.17 | 2.00 | 1.02 | 0.18 | 0.10 | 0 | 8.10 | 0 |
| 4.05 | 1.65 | 0.09 | 1.61 | 1.65 | 0.77 | 0.44 | 0.31 | 0 | 13.92 | 0 |
| 4.15 | 1.74 | 0.15 | 1.05 | 1.32 | 0.76 | 1.05 | 0.74 | 0 | 10.22 | 0 |
| 4.25 | 1.57 | 0.29 | 0.55 | 1.04 | 0.87 | 1.97 | 1.39 | 0 | 3.72 | 0 |
| 4.35 | 1.44 | 0.53 | 0.23 | 0.65 | 0.79 | 2.98 | 2.21 | 0 | 0.85 | 0 |
| 4.45 | 1.11 | 0.86 | 0.11 | 0.22 | 0.69 | 3.64 | 2.97 | 0 | 0.11 | 0 |
| 4.55 | 1.20 | 1.22 | 0.03 | 0.10 | 0.81 | 3.76 | 3.31 | 0 | 0.02 | 0 |
| 4.65 | 1.04 | 1.50 | 0.01 | 0.02 | 0.97 | 3.17 | 3.17 | 0 | 0 | 0 |
| 4.75 | 0.73 | 1.44 | 0 | 0.01 | 1.19 | 2.02 | 2.54 | 0 | 0 | 0 |
| 4.85 | 0.61 | 1.54 | 0 | 0 | 1.45 | 1.12 | 1.78 | 0 | 0 | 0 |
| 4.95 | 0.52 | 1.43 | 0 | 0 | 1.53 | 0.48 | 1.05 | 0 | 0 | 0 |
| 5.05 | 0.42 | 1.35 | 0 | 0 | 1.51 | 0.17 | 0.53 | 0 | 0 | 0 |
| 5.15 | 0.27 | 1.34 | 0 | 0 | 1.36 | 0.05 | 0.22 | 0.03 | 0 | 0.02 |
| 5.25 | 0.17 | 1.23 | 0 | 0 | 1.19 | 0.02 | 0.09 | 0.15 | 0 | 0.14 |
| 5.35 | 0.18 | 1.17 | 0 | 0 | 1.04 | 0.02 | 0.06 | 0.51 | 0 | 0.79 |
| 5.45 | 0.06 | 1.10 | 0 | 0 | 0.97 | 0.05 | 0.11 | 1.94 | 0 | 2.44 |
| 5.55 | 0.04 | 0.97 | 0.01 | 0.02 | 1.00 | 0.14 | 0.26 | 4.53 | 0 | 4.56 |
| 5.65 | 0.02 | 0.89 | 0.02 | 0.03 | 1.03 | 0.30 | 0.51 | 7.52 | 0 | 7.18 |
| 5.75 | 0 | 0.80 | 0.06 | 0.11 | 1.02 | 0.67 | 0.86 | 8.88 | 0 | 8.22 |
| 5.85 | 0.01 | 0.76 | 0.15 | 0.24 | 0.96 | 1.35 | 1.24 | 7.89 | 0 | 7.27 |
| 5.95 | 0 | 0.73 | 0.38 | 0.53 | 0.88 | 2.24 | 1.73 | 4.71 | 0 | 4.95 |

At 775 K:

| r (Å) | O–O | O–F | O–Mn | O–Sn | F–F | F–Mn | F–Sn | Mn–Mn | Mn–Sn | Sn–Sn |
| --- | --- | --- | --- | --- | --- | --- | --- | --- | --- | --- |
| 1.15 | 36.15 | 0 | 0 | 0 | 0 | 0 | 0 | 0 | 0 | 0 |
| 1.25 | 38.35 | 0 | 0 | 0 | 0 | 0 | 0 | 0 | 0 | 0 |
| 1.35 | 0 | 0 | 0 | 0 | 0 | 0 | 0 | 0 | 0 | 0 |
| 1.45 | 0 | 0 | 0 | 0 | 0 | 0 | 0 | 0 | 0 | 0 |
| 1.55 | 0 | 0 | 0 | 0 | 0 | 0 | 0 | 0 | 0 | 0 |
| 1.65 | 0 | 0 | 0 | 0 | 0 | 0 | 0 | 0 | 0 | 0 |
| 1.75 | 0 | 0 | 0 | 0 | 0 | 0 | 0.02 | 0 | 0 | 0 |
| 1.85 | 0 | 0 | 0 | 0 | 0 | 0.22 | 3.92 | 0 | 0 | 0 |
| 1.95 | 0 | 0 | 0 | 0 | 0 | 2.36 | 15.40 | 0 | 0 | 0 |
| 2.05 | 0 | 0.01 | 0 | 0 | 0 | 6.51 | 7.50 | 0 | 0 | 0 |
| 2.15 | 0 | 0.08 | 0.01 | 0 | 0 | 6.84 | 0.89 | 0 | 0 | 0 |
| 2.25 | 0 | 0.31 | 0.04 | 0 | 0.01 | 4.39 | 0.04 | 0 | 0 | 0 |
| 2.35 | 0 | 0.89 | 0.04 | 0 | 0.11 | 1.93 | 0.01 | 0 | 0 | 0 |
| 2.45 | 0.04 | 1.72 | 0.11 | 0 | 0.51 | 0.72 | 0 | 0 | 0 | 0 |
| 2.55 | 0.06 | 2.35 | 0.31 | 0.01 | 1.31 | 0.20 | 0 | 0 | 0 | 0 |
| 2.65 | 0.21 | 2.74 | 0.66 | 0.02 | 2.47 | 0.05 | 0 | 0 | 0 | 0 |
| 2.75 | 0.27 | 2.70 | 1.07 | 0.07 | 2.94 | 0.03 | 0 | 0 | 0 | 0 |
| 2.85 | 0.43 | 2.31 | 1.35 | 0.42 | 2.89 | 0 | 0 | 0 | 0 | 0 |
| 2.95 | 0.61 | 1.99 | 1.81 | 0.93 | 2.39 | 0 | 0 | 0 | 0 | 0 |
| 3.05 | 0.64 | 1.71 | 2.40 | 1.89 | 1.71 | 0 | 0 | 0 | 0 | 0 |
| 3.15 | 0.69 | 1.47 | 2.71 | 2.79 | 1.17 | 0 | 0 | 0 | 0 | 0 |
| 3.25 | 1.00 | 1.30 | 2.76 | 3.13 | 0.84 | 0 | 0 | 0 | 0 | 0 |
| 3.35 | 1.11 | 1.19 | 2.94 | 3.64 | 0.59 | 0 | 0 | 0 | 0 | 0 |
| 3.45 | 1.22 | 1.04 | 2.60 | 3.10 | 0.44 | 0 | 0 | 0 | 0 | 0 |
| 3.55 | 1.42 | 0.92 | 2.83 | 2.87 | 0.37 | 0.01 | 0 | 0 | 0 | 0 |
| 3.65 | 1.56 | 0.75 | 2.67 | 2.56 | 0.36 | 0.02 | 0.01 | 0 | 0.04 | 0 |
| 3.75 | 1.48 | 0.51 | 2.50 | 2.51 | 0.45 | 0.05 | 0.02 | 0 | 0.40 | 0 |
| 3.85 | 1.57 | 0.30 | 2.25 | 2.09 | 0.82 | 0.14 | 0.08 | 0 | 2.81 | 0 |
| 3.95 | 1.63 | 0.20 | 2.18 | 1.99 | 0.92 | 0.33 | 0.20 | 0 | 7.93 | 0 |
| 4.05 | 1.85 | 0.16 | 1.73 | 1.88 | 0.78 | 0.68 | 0.46 | 0 | 11.79 | 0 |
| 4.15 | 1.61 | 0.22 | 1.09 | 1.34 | 0.76 | 1.22 | 0.89 | 0 | 9.08 | 0 |
| 4.25 | 1.41 | 0.37 | 0.68 | 0.97 | 0.84 | 1.99 | 1.45 | 0 | 4.65 | 0 |
| 4.35 | 1.39 | 0.59 | 0.41 | 0.66 | 0.84 | 2.72 | 2.14 | 0 | 1.60 | 0 |
| 4.45 | 1.24 | 0.85 | 0.18 | 0.34 | 0.80 | 3.29 | 2.67 | 0 | 0.49 | 0 |
| 4.55 | 1.20 | 1.14 | 0.06 | 0.13 | 0.89 | 3.24 | 2.96 | 0 | 0.09 | 0 |
| 4.65 | 0.85 | 1.28 | 0.02 | 0.08 | 1.02 | 2.83 | 2.83 | 0 | 0.01 | 0 |
| 4.75 | 0.77 | 1.44 | 0.01 | 0.03 | 1.16 | 2.08 | 2.40 | 0 | 0 | 0 |
| 4.85 | 0.72 | 1.46 | 0.01 | 0.01 | 1.31 | 1.35 | 1.82 | 0 | 0 | 0 |
| 4.95 | 0.56 | 1.41 | 0 | 0 | 1.39 | 0.71 | 1.21 | 0 | 0 | 0 |
| 5.05 | 0.34 | 1.39 | 0 | 0 | 1.37 | 0.34 | 0.71 | 0.04 | 0 | 0.01 |
| 5.15 | 0.38 | 1.30 | 0 | 0 | 1.31 | 0.14 | 0.39 | 0.05 | 0 | 0.07 |
| 5.25 | 0.19 | 1.23 | 0 | 0 | 1.19 | 0.07 | 0.20 | 0.30 | 0 | 0.31 |
| 5.35 | 0.16 | 1.20 | 0 | 0 | 1.10 | 0.05 | 0.15 | 0.94 | 0 | 1.00 |
| 5.45 | 0.08 | 1.09 | 0 | 0.01 | 1.06 | 0.10 | 0.22 | 2.30 | 0 | 2.69 |
| 5.55 | 0.05 | 0.99 | 0.01 | 0.03 | 1.02 | 0.20 | 0.33 | 4.10 | 0 | 4.65 |
| 5.65 | 0.04 | 0.94 | 0.04 | 0.08 | 1.01 | 0.44 | 0.61 | 6.87 | 0 | 6.60 |
| 5.75 | 0.01 | 0.86 | 0.08 | 0.15 | 1.00 | 0.76 | 0.87 | 7.94 | 0 | 7.34 |
| 5.85 | 0.01 | 0.80 | 0.27 | 0.35 | 0.94 | 1.39 | 1.21 | 7.21 | 0 | 6.55 |
| 5.95 | 0 | 0.76 | 0.48 | 0.58 | 0.91 | 2.02 | 1.57 | 4.99 | 0 | 5.10 |

At 1000 K:

| r (Å) | O–O | O–F | O–Mn | O–Sn | F–F | F–Mn | F–Sn | Mn–Mn | Mn–Sn | Sn–Sn |
| --- | --- | --- | --- | --- | --- | --- | --- | --- | --- | --- |
| 1.15 | 36.09 | 0 | 0 | 0 | 0 | 0 | 0 | 0 | 0 | 0 |
| 1.25 | 38.79 | 0 | 0 | 0 | 0 | 0 | 0 | 0 | 0 | 0 |
| 1.35 | 0 | 0 | 0 | 0 | 0 | 0 | 0 | 0 | 0 | 0 |
| 1.45 | 0 | 0 | 0 | 0 | 0 | 0 | 0 | 0 | 0 | 0 |
| 1.55 | 0 | 0 | 0 | 0 | 0 | 0 | 0 | 0 | 0 | 0 |
| 1.65 | 0 | 0 | 0 | 0 | 0 | 0 | 0 | 0 | 0 | 0 |
| 1.75 | 0 | 0 | 0 | 0 | 0 | 0.01 | 0.11 | 0 | 0 | 0 |
| 1.85 | 0 | 0 | 0 | 0 | 0 | 0.38 | 4.70 | 0 | 0 | 0 |
| 1.95 | 0 | 0 | 0 | 0 | 0 | 2.66 | 13.70 | 0 | 0 | 0 |
| 2.05 | 0 | 0.02 | 0 | 0 | 0 | 5.76 | 7.64 | 0 | 0 | 0 |
| 2.15 | 0 | 0.10 | 0.01 | 0 | 0.01 | 6.10 | 1.49 | 0 | 0 | 0 |
| 2.25 | 0 | 0.47 | 0.07 | 0 | 0.05 | 4.21 | 0.15 | 0 | 0 | 0 |
| 2.35 | 0 | 1.05 | 0.11 | 0 | 0.22 | 2.19 | 0 | 0 | 0 | 0 |
| 2.45 | 0.09 | 1.67 | 0.28 | 0 | 0.70 | 1.05 | 0 | 0 | 0 | 0 |
| 2.55 | 0.08 | 2.31 | 0.44 | 0.01 | 1.52 | 0.43 | 0 | 0 | 0 | 0 |
| 2.65 | 0.13 | 2.51 | 0.69 | 0.07 | 2.30 | 0.18 | 0 | 0 | 0 | 0 |
| 2.75 | 0.39 | 2.43 | 1.07 | 0.19 | 2.68 | 0.05 | 0 | 0 | 0 | 0 |
| 2.85 | 0.38 | 2.18 | 1.57 | 0.45 | 2.62 | 0.02 | 0 | 0 | 0 | 0 |
| 2.95 | 0.70 | 1.88 | 1.90 | 0.96 | 2.27 | 0.01 | 0 | 0 | 0 | 0 |
| 3.05 | 0.70 | 1.74 | 2.08 | 1.80 | 1.64 | 0 | 0 | 0 | 0 | 0 |
| 3.15 | 0.55 | 1.53 | 2.43 | 2.56 | 1.23 | 0 | 0 | 0 | 0 | 0 |
| 3.25 | 0.88 | 1.38 | 2.57 | 3.01 | 0.88 | 0 | 0 | 0 | 0 | 0 |
| 3.35 | 1.21 | 1.17 | 2.66 | 3.28 | 0.68 | 0 | 0 | 0 | 0 | 0 |
| 3.45 | 1.17 | 1.09 | 2.87 | 3.12 | 0.52 | 0.01 | 0 | 0 | 0 | 0 |
| 3.55 | 1.22 | 0.91 | 2.66 | 2.86 | 0.44 | 0.02 | 0 | 0 | 0.04 | 0 |
| 3.65 | 1.64 | 0.68 | 2.68 | 2.71 | 0.43 | 0.06 | 0.03 | 0 | 0.13 | 0 |
| 3.75 | 1.71 | 0.56 | 2.38 | 2.62 | 0.53 | 0.12 | 0.06 | 0 | 0.89 | 0 |
| 3.85 | 1.65 | 0.39 | 2.27 | 2.21 | 0.79 | 0.25 | 0.13 | 0 | 3.11 | 0 |
| 3.95 | 1.66 | 0.26 | 2.09 | 1.96 | 0.88 | 0.48 | 0.32 | 0 | 7.74 | 0 |
| 4.05 | 1.72 | 0.25 | 1.63 | 1.65 | 0.79 | 0.93 | 0.61 | 0 | 10.40 | 0 |
| 4.15 | 1.67 | 0.31 | 1.17 | 1.26 | 0.75 | 1.32 | 1.01 | 0 | 8.28 | 0 |
| 4.25 | 1.46 | 0.42 | 0.72 | 1.05 | 0.82 | 1.95 | 1.50 | 0 | 4.86 | 0 |
| 4.35 | 1.23 | 0.61 | 0.56 | 0.66 | 0.85 | 2.52 | 2.06 | 0 | 2.28 | 0 |
| 4.45 | 1.30 | 0.82 | 0.34 | 0.47 | 0.89 | 2.80 | 2.42 | 0 | 0.79 | 0 |
| 4.55 | 1.14 | 1.05 | 0.13 | 0.26 | 0.94 | 2.88 | 2.56 | 0 | 0.30 | 0 |
| 4.65 | 0.90 | 1.24 | 0.04 | 0.10 | 1.05 | 2.61 | 2.55 | 0 | 0.08 | 0 |
| 4.75 | 0.84 | 1.36 | 0.02 | 0.04 | 1.12 | 2.04 | 2.25 | 0.01 | 0.03 | 0 |
| 4.85 | 0.67 | 1.38 | 0.01 | 0.01 | 1.22 | 1.42 | 1.80 | 0.01 | 0.01 | 0 |
| 4.95 | 0.49 | 1.45 | 0.01 | 0.02 | 1.27 | 0.91 | 1.29 | 0.02 | 0 | 0.01 |
| 5.05 | 0.40 | 1.32 | 0.01 | 0 | 1.29 | 0.51 | 0.89 | 0.08 | 0 | 0.06 |
| 5.15 | 0.30 | 1.31 | 0 | 0 | 1.24 | 0.28 | 0.57 | 0.22 | 0 | 0.20 |
| 5.25 | 0.22 | 1.25 | 0 | 0 | 1.19 | 0.17 | 0.35 | 0.65 | 0 | 0.54 |
| 5.35 | 0.14 | 1.19 | 0 | 0.01 | 1.14 | 0.13 | 0.30 | 1.37 | 0 | 1.39 |
| 5.45 | 0.09 | 1.09 | 0.02 | 0.03 | 1.12 | 0.19 | 0.32 | 2.76 | 0 | 2.86 |
| 5.55 | 0.09 | 1.05 | 0.04 | 0.05 | 1.06 | 0.34 | 0.43 | 4.31 | 0 | 4.50 |
| 5.65 | 0.05 | 0.96 | 0.09 | 0.13 | 1.01 | 0.53 | 0.64 | 5.74 | 0 | 5.79 |
| 5.75 | 0.02 | 0.87 | 0.16 | 0.19 | 0.98 | 0.83 | 0.87 | 6.74 | 0 | 6.78 |
| 5.85 | 0.02 | 0.85 | 0.32 | 0.39 | 0.95 | 1.35 | 1.15 | 5.92 | 0 | 5.80 |
| 5.95 | 0.01 | 0.81 | 0.56 | 0.62 | 0.93 | 1.81 | 1.48 | 4.76 | 0 | 4.99 |

At 1250 K:

| r (Å) | O–O | O–F | O–Mn | O–Sn | F–F | F–Mn | F–Sn | Mn–Mn | Mn–Sn | Sn–Sn |
| --- | --- | --- | --- | --- | --- | --- | --- | --- | --- | --- |
| 1.15 | 36.01 | 0 | 0 | 0 | 0 | 0 | 0 | 0 | 0 | 0 |
| 1.25 | 38.98 | 0 | 0 | 0 | 0 | 0 | 0 | 0 | 0 | 0 |
| 1.35 | 0.31 | 0 | 0 | 0 | 0 | 0 | 0 | 0 | 0 | 0 |
| 1.45 | 0 | 0 | 0 | 0 | 0 | 0 | 0 | 0 | 0 | 0 |
| 1.55 | 0 | 0 | 0 | 0 | 0 | 0 | 0 | 0 | 0 | 0 |
| 1.65 | 0 | 0 | 0 | 0 | 0 | 0 | 0 | 0 | 0 | 0 |
| 1.75 | 0 | 0 | 0 | 0 | 0 | 0.05 | 0.34 | 0 | 0 | 0 |
| 1.85 | 0 | 0 | 0 | 0 | 0 | 0.76 | 5.10 | 0 | 0 | 0 |
| 1.95 | 0 | 0 | 0.02 | 0 | 0 | 3.05 | 11.69 | 0 | 0 | 0 |
| 2.05 | 0 | 0.04 | 0.03 | 0 | 0 | 5.02 | 7.91 | 0 | 0 | 0 |
| 2.15 | 0 | 0.27 | 0.06 | 0 | 0.02 | 5.26 | 2.32 | 0 | 0 | 0 |
| 2.25 | 0.03 | 0.64 | 0.13 | 0 | 0.11 | 3.64 | 0.43 | 0 | 0 | 0 |
| 2.35 | 0.12 | 1.13 | 0.22 | 0.01 | 0.39 | 2.30 | 0.06 | 0 | 0 | 0 |
| 2.45 | 0.09 | 1.73 | 0.35 | 0 | 0.85 | 1.27 | 0.01 | 0 | 0 | 0 |
| 2.55 | 0.21 | 2.10 | 0.54 | 0.05 | 1.50 | 0.79 | 0 | 0 | 0 | 0 |
| 2.65 | 0.41 | 2.14 | 0.76 | 0.20 | 2.14 | 0.33 | 0 | 0 | 0 | 0 |
| 2.75 | 0.29 | 2.27 | 1.06 | 0.25 | 2.40 | 0.20 | 0 | 0 | 0 | 0 |
| 2.85 | 0.54 | 2.14 | 1.51 | 0.58 | 2.42 | 0.10 | 0 | 0 | 0 | 0 |
| 2.95 | 0.47 | 1.90 | 1.67 | 1.16 | 2.08 | 0.07 | 0 | 0 | 0 | 0 |
| 3.05 | 0.63 | 1.71 | 1.95 | 1.75 | 1.71 | 0.03 | 0 | 0 | 0 | 0 |
| 3.15 | 0.81 | 1.48 | 2.15 | 2.03 | 1.29 | 0.02 | 0 | 0 | 0.01 | 0 |
| 3.25 | 0.87 | 1.37 | 2.49 | 2.72 | 0.97 | 0.02 | 0 | 0 | 0.01 | 0 |
| 3.35 | 0.93 | 1.13 | 2.48 | 3.03 | 0.76 | 0.03 | 0.01 | 0 | 0.02 | 0 |
| 3.45 | 1.12 | 1.09 | 2.53 | 3.06 | 0.61 | 0.04 | 0.01 | 0 | 0.03 | 0 |
| 3.55 | 1.25 | 0.96 | 2.51 | 3.05 | 0.50 | 0.07 | 0.03 | 0 | 0.11 | 0 |
| 3.65 | 1.46 | 0.76 | 2.77 | 2.81 | 0.50 | 0.14 | 0.06 | 0 | 0.42 | 0 |
| 3.75 | 1.44 | 0.59 | 2.39 | 2.51 | 0.57 | 0.25 | 0.10 | 0 | 1.59 | 0 |
| 3.85 | 1.52 | 0.47 | 2.30 | 2.13 | 0.79 | 0.39 | 0.25 | 0 | 3.82 | 0 |
| 3.95 | 1.42 | 0.40 | 1.97 | 2.02 | 0.88 | 0.68 | 0.40 | 0 | 7.17 | 0 |
| 4.05 | 1.45 | 0.33 | 1.44 | 1.62 | 0.80 | 1.02 | 0.72 | 0 | 8.24 | 0 |
| 4.15 | 1.44 | 0.39 | 1.23 | 1.30 | 0.78 | 1.40 | 1.11 | 0 | 7.03 | 0 |
| 4.25 | 1.35 | 0.49 | 1.00 | 1.10 | 0.81 | 1.87 | 1.44 | 0 | 5.02 | 0 |
| 4.35 | 1.10 | 0.64 | 0.70 | 0.70 | 0.87 | 2.19 | 1.87 | 0 | 2.82 | 0 |
| 4.45 | 1.42 | 0.80 | 0.45 | 0.51 | 0.89 | 2.47 | 2.14 | 0 | 1.40 | 0 |
| 4.55 | 0.87 | 1.00 | 0.28 | 0.39 | 0.96 | 2.43 | 2.26 | 0 | 0.73 | 0 |
| 4.65 | 1.05 | 1.12 | 0.17 | 0.17 | 1.02 | 2.25 | 2.26 | 0.01 | 0.39 | 0.01 |
| 4.75 | 0.78 | 1.26 | 0.12 | 0.11 | 1.08 | 1.97 | 2.09 | 0.02 | 0.15 | 0.01 |
| 4.85 | 0.68 | 1.32 | 0.05 | 0.06 | 1.15 | 1.50 | 1.76 | 0.05 | 0.08 | 0.01 |
| 4.95 | 0.54 | 1.37 | 0.03 | 0.05 | 1.23 | 1.04 | 1.40 | 0.08 | 0.03 | 0.02 |
| 5.05 | 0.52 | 1.36 | 0.01 | 0.01 | 1.21 | 0.73 | 1.02 | 0.22 | 0.02 | 0.12 |
| 5.15 | 0.52 | 1.34 | 0 | 0.02 | 1.20 | 0.49 | 0.78 | 0.45 | 0.01 | 0.32 |
| 5.25 | 0.35 | 1.25 | 0 | 0.04 | 1.19 | 0.34 | 0.56 | 0.90 | 0 | 0.77 |
| 5.35 | 0.35 | 1.17 | 0.05 | 0.04 | 1.12 | 0.30 | 0.44 | 1.75 | 0 | 1.57 |
| 5.45 | 0.27 | 1.11 | 0.04 | 0.08 | 1.10 | 0.29 | 0.46 | 2.67 | 0 | 2.63 |
| 5.55 | 0.28 | 1.06 | 0.09 | 0.13 | 1.09 | 0.42 | 0.52 | 3.75 | 0 | 4.18 |
| 5.65 | 0.27 | 0.96 | 0.17 | 0.17 | 1.04 | 0.63 | 0.70 | 5.20 | 0 | 5.31 |
| 5.75 | 0.26 | 0.95 | 0.28 | 0.29 | 1.02 | 0.93 | 0.88 | 5.46 | 0 | 5.90 |
| 5.85 | 0.31 | 0.85 | 0.43 | 0.46 | 1.00 | 1.27 | 1.11 | 5.62 | 0 | 5.74 |
| 5.95 | 0.18 | 0.85 | 0.52 | 0.69 | 0.97 | 1.55 | 1.36 | 4.62 | 0 | 4.69 |

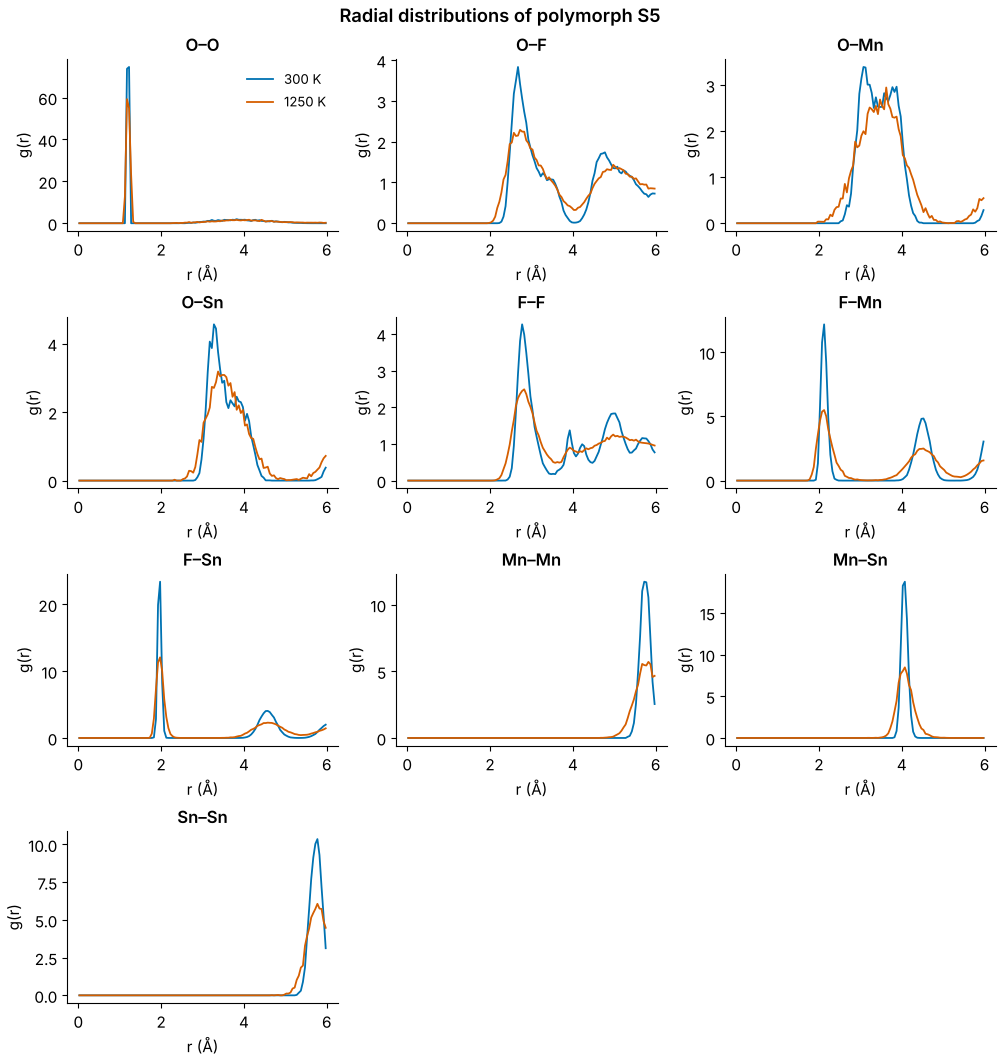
The radial distribution of each pair of elements in polymorph S5, at 300 and 1250 K.

The number of neighbours is the integral of 4πr²ρ g(r) out to the minimum after the first peak, on the finer steps. A peak under 0.8 doesn't count, and a pair is left out unless g(r), smoothed, then falls to under 1 and under 0.6 of the peak within the range gathered.

| T (K) | Pair | Peak (Å) | Height | Minimum (Å) | Of the second round the first | Of the first round the second |
| --- | --- | --- | --- | --- | --- | --- |
| 300 | O–O | 1.23 | 74.6 | 1.40 | 1.00 | 1.00 |
| 550 | O–O | 1.18 | 65.0 | 1.45 | 1.00 | 1.00 |
| 775 | O–O | 1.18 | 69.7 | 1.45 | 1.00 | 1.00 |
| 1000 | O–O | 1.23 | 71.1 | 1.45 | 1.00 | 1.00 |
| 1250 | O–O | 1.18 | 59.3 | 1.50 | 1.00 | 1.00 |
| 300 | O–F | 2.68 | 3.8 | 4.05 | 12.00 | 2.00 |
| 550 | O–F | 2.68 | 3.0 | 4.05 | 11.99 | 2.00 |
| 775 | O–F | 2.68 | 2.8 | 4.05 | 12.00 | 2.00 |
| 1000 | O–F | 2.68 | 2.5 | 4.05 | 11.97 | 2.00 |
| 1250 | O–F | 2.73 | 2.3 | 4.10 | 12.10 | 2.02 |
| 300 | O–Mn | 3.08 | 3.4 | 4.65 | 4.00 | 4.00 |
| 550 | O–Mn | 3.48 | 3.0 | 4.80 | 4.00 | 4.00 |
| 775 | O–Mn | 3.38 | 2.9 | 5.00 | 4.00 | 4.00 |
| 1000 | O–Mn | 3.33 | 3.0 | 5.15 | 4.00 | 4.00 |
| 1250 | O–Mn | 3.62 | 2.9 | 5.20 | 4.00 | 4.00 |
| 300 | O–Sn | 3.28 | 4.6 | 4.80 | 4.00 | 4.00 |
| 550 | O–Sn | 3.33 | 3.5 | 4.95 | 4.00 | 4.00 |
| 775 | O–Sn | 3.38 | 3.7 | 5.00 | 4.00 | 4.00 |
| 1000 | O–Sn | 3.38 | 3.4 | 5.15 | 4.00 | 4.00 |
| 1250 | O–Sn | 3.38 | 3.2 | 5.10 | 4.00 | 4.00 |
| 300 | F–F | 2.78 | 4.3 | 3.55 | 8.10 | 8.10 |
| 550 | F–F | 2.78 | 3.5 | 3.60 | 8.26 | 8.26 |
| 775 | F–F | 2.78 | 3.0 | 3.65 | 8.41 | 8.41 |
| 1000 | F–F | 2.78 | 2.7 | 3.65 | 8.42 | 8.42 |
| 1250 | F–F | 2.83 | 2.5 | 3.65 | 8.39 | 8.39 |
| 300 | F–Mn | 2.12 | 12.2 | 2.70 | 1.00 | 6.00 |
| 550 | F–Mn | 2.12 | 8.8 | 2.85 | 1.00 | 6.00 |
| 775 | F–Mn | 2.08 | 7.3 | 3.20 | 1.00 | 6.00 |
| 1000 | F–Mn | 2.12 | 6.4 | 3.15 | 1.00 | 6.00 |
| 1250 | F–Mn | 2.12 | 5.5 | 3.25 | 1.00 | 6.00 |
| 300 | F–Sn | 1.98 | 23.4 | 2.35 | 1.00 | 6.00 |
| 550 | F–Sn | 1.98 | 18.9 | 2.40 | 1.00 | 6.00 |
| 775 | F–Sn | 1.98 | 16.3 | 2.50 | 1.00 | 6.00 |
| 1000 | F–Sn | 1.98 | 14.3 | 2.50 | 1.00 | 6.00 |
| 1250 | F–Sn | 1.98 | 12.1 | 2.80 | 1.00 | 6.00 |
| 300 | Mn–Sn | 4.08 | 18.7 | 4.60 | 6.00 | 6.00 |
| 550 | Mn–Sn | 4.08 | 14.2 | 4.75 | 6.00 | 6.00 |
| 775 | Mn–Sn | 4.08 | 12.1 | 4.95 | 6.00 | 6.00 |
| 1000 | Mn–Sn | 4.03 | 10.5 | 5.00 | 6.00 | 6.00 |
| 1250 | Mn–Sn | 4.08 | 8.5 | 5.65 | 6.00 | 6.00 |

### Vibrational spectra

Each element's spectrum is the power of the Fourier transform of its velocities, in overlapping windows of 4 ps, with the frequencies corrected for the time step. For comparison the 864 harmonic modes of the same box were found at 0 K by finite displacements, up to 49.0 THz, and none is imaginary beyond 0.3i THz. The difference between the two is from expansion and anharmonic motion.

The spectrum of O in 1/THz, smoothed by a Gaussian of σ = 0.60 THz, up to 55.5 THz and without the empty rows:

| THz | Harmonic | 300 K | 550 K | 775 K | 1000 K | 1250 K |
| --- | --- | --- | --- | --- | --- | --- |
| 0.50 | 0.007 | 0.054 | 0.041 | 0.035 | 0.029 | 0.022 |
| 1.50 | 0.046 | 0.092 | 0.092 | 0.096 | 0.094 | 0.083 |
| 2.50 | 0.123 | 0.107 | 0.108 | 0.126 | 0.136 | 0.132 |
| 3.50 | 0.153 | 0.139 | 0.124 | 0.144 | 0.158 | 0.156 |
| 4.50 | 0.199 | 0.161 | 0.135 | 0.151 | 0.158 | 0.151 |
| 5.50 | 0.125 | 0.109 | 0.090 | 0.104 | 0.107 | 0.102 |
| 6.50 | 0.074 | 0.062 | 0.050 | 0.057 | 0.060 | 0.056 |
| 7.50 | 0.068 | 0.053 | 0.042 | 0.046 | 0.049 | 0.045 |
| 8.50 | 0.034 | 0.033 | 0.031 | 0.035 | 0.038 | 0.036 |
| 9.50 | 0.004 | 0.011 | 0.012 | 0.016 | 0.019 | 0.020 |
| 10.50 | 0.000 | 0.004 | 0.006 | 0.008 | 0.010 | 0.011 |
| 11.50 | 0.000 | 0.002 | 0.003 | 0.005 | 0.006 | 0.007 |
| 12.50 | 0.000 | 0.001 | 0.002 | 0.003 | 0.004 | 0.005 |
| 13.50 | 0.000 | 0.001 | 0.001 | 0.002 | 0.003 | 0.003 |
| 14.50 | 0.000 | 0.000 | 0.001 | 0.001 | 0.002 | 0.002 |
| 15.50 | 0.000 | 0.000 | 0.001 | 0.001 | 0.001 | 0.002 |
| 16.50 | 0.000 | 0.000 | 0.000 | 0.001 | 0.001 | 0.001 |
| 17.50 | 0.000 | 0.000 | 0.000 | 0.000 | 0.001 | 0.001 |
| 18.50 | 0.000 | 0.000 | 0.000 | 0.000 | 0.000 | 0.001 |
| 40.50 | 0.000 | 0.000 | 0.000 | 0.000 | 0.000 | 0.001 |
| 41.50 | 0.000 | 0.000 | 0.000 | 0.000 | 0.000 | 0.001 |
| 42.50 | 0.000 | 0.000 | 0.001 | 0.001 | 0.001 | 0.002 |
| 43.50 | 0.000 | 0.000 | 0.001 | 0.001 | 0.001 | 0.003 |
| 44.50 | 0.000 | 0.001 | 0.003 | 0.002 | 0.002 | 0.006 |
| 45.50 | 0.000 | 0.001 | 0.006 | 0.005 | 0.005 | 0.012 |
| 46.50 | 0.000 | 0.004 | 0.022 | 0.014 | 0.012 | 0.022 |
| 47.50 | 0.006 | 0.019 | 0.057 | 0.032 | 0.022 | 0.028 |
| 48.50 | 0.085 | 0.065 | 0.078 | 0.041 | 0.027 | 0.030 |
| 49.50 | 0.071 | 0.055 | 0.058 | 0.037 | 0.026 | 0.027 |
| 50.50 | 0.004 | 0.013 | 0.020 | 0.017 | 0.015 | 0.016 |
| 51.50 | 0.000 | 0.002 | 0.005 | 0.005 | 0.005 | 0.006 |
| 52.50 | 0.000 | 0.001 | 0.002 | 0.002 | 0.002 | 0.002 |
| 53.50 | 0.000 | 0.000 | 0.001 | 0.001 | 0.001 | 0.001 |

The spectrum of F in 1/THz, smoothed by a Gaussian of σ = 0.60 THz, up to 55.5 THz and without the empty rows:

| THz | Harmonic | 300 K | 550 K | 775 K | 1000 K | 1250 K |
| --- | --- | --- | --- | --- | --- | --- |
| 0.50 | 0.008 | 0.010 | 0.009 | 0.007 | 0.007 | 0.007 |
| 1.50 | 0.040 | 0.044 | 0.044 | 0.040 | 0.040 | 0.041 |
| 2.50 | 0.083 | 0.079 | 0.084 | 0.080 | 0.078 | 0.080 |
| 3.50 | 0.081 | 0.083 | 0.080 | 0.081 | 0.081 | 0.080 |
| 4.50 | 0.096 | 0.093 | 0.087 | 0.089 | 0.089 | 0.086 |
| 5.50 | 0.108 | 0.105 | 0.100 | 0.099 | 0.097 | 0.092 |
| 6.50 | 0.084 | 0.083 | 0.081 | 0.080 | 0.081 | 0.083 |
| 7.50 | 0.105 | 0.104 | 0.103 | 0.101 | 0.099 | 0.098 |
| 8.50 | 0.066 | 0.067 | 0.072 | 0.073 | 0.072 | 0.073 |
| 9.50 | 0.021 | 0.023 | 0.027 | 0.029 | 0.032 | 0.035 |
| 10.50 | 0.002 | 0.006 | 0.008 | 0.011 | 0.014 | 0.019 |
| 11.50 | 0.000 | 0.003 | 0.006 | 0.009 | 0.012 | 0.018 |
| 12.50 | 0.000 | 0.006 | 0.010 | 0.015 | 0.019 | 0.024 |
| 13.50 | 0.012 | 0.022 | 0.029 | 0.031 | 0.034 | 0.034 |
| 14.50 | 0.054 | 0.047 | 0.045 | 0.040 | 0.039 | 0.037 |
| 15.50 | 0.038 | 0.035 | 0.037 | 0.040 | 0.040 | 0.041 |
| 16.50 | 0.042 | 0.048 | 0.049 | 0.048 | 0.043 | 0.040 |
| 17.50 | 0.058 | 0.046 | 0.041 | 0.040 | 0.039 | 0.037 |
| 18.50 | 0.041 | 0.045 | 0.042 | 0.041 | 0.038 | 0.030 |
| 19.50 | 0.049 | 0.037 | 0.027 | 0.022 | 0.020 | 0.016 |
| 20.50 | 0.010 | 0.009 | 0.008 | 0.008 | 0.008 | 0.008 |
| 21.50 | 0.000 | 0.002 | 0.003 | 0.003 | 0.004 | 0.005 |
| 22.50 | 0.000 | 0.001 | 0.002 | 0.002 | 0.003 | 0.003 |
| 23.50 | 0.000 | 0.001 | 0.001 | 0.001 | 0.002 | 0.002 |
| 24.50 | 0.000 | 0.000 | 0.001 | 0.001 | 0.001 | 0.002 |
| 25.50 | 0.000 | 0.000 | 0.001 | 0.001 | 0.001 | 0.001 |
| 26.50 | 0.000 | 0.000 | 0.000 | 0.001 | 0.001 | 0.001 |
| 27.50 | 0.000 | 0.000 | 0.000 | 0.001 | 0.001 | 0.001 |
| 28.50 | 0.000 | 0.000 | 0.000 | 0.000 | 0.001 | 0.001 |
| 29.50 | 0.000 | 0.000 | 0.000 | 0.000 | 0.000 | 0.001 |

The spectrum of Mn in 1/THz, smoothed by a Gaussian of σ = 0.60 THz, up to 55.5 THz and without the empty rows:

| THz | Harmonic | 300 K | 550 K | 775 K | 1000 K | 1250 K |
| --- | --- | --- | --- | --- | --- | --- |
| 0.50 | 0.016 | 0.015 | 0.015 | 0.014 | 0.014 | 0.013 |
| 1.50 | 0.049 | 0.048 | 0.048 | 0.049 | 0.052 | 0.056 |
| 2.50 | 0.042 | 0.043 | 0.045 | 0.051 | 0.061 | 0.078 |
| 3.50 | 0.033 | 0.040 | 0.051 | 0.067 | 0.085 | 0.120 |
| 4.50 | 0.080 | 0.113 | 0.150 | 0.185 | 0.206 | 0.221 |
| 5.50 | 0.233 | 0.282 | 0.280 | 0.274 | 0.247 | 0.201 |
| 6.50 | 0.258 | 0.213 | 0.166 | 0.139 | 0.118 | 0.097 |
| 7.50 | 0.093 | 0.079 | 0.073 | 0.066 | 0.063 | 0.061 |
| 8.50 | 0.110 | 0.085 | 0.082 | 0.069 | 0.063 | 0.058 |
| 9.50 | 0.066 | 0.052 | 0.052 | 0.044 | 0.042 | 0.039 |
| 10.50 | 0.007 | 0.013 | 0.015 | 0.016 | 0.017 | 0.018 |
| 11.50 | 0.000 | 0.003 | 0.005 | 0.007 | 0.008 | 0.009 |
| 12.50 | 0.000 | 0.002 | 0.003 | 0.004 | 0.004 | 0.006 |
| 13.50 | 0.000 | 0.001 | 0.002 | 0.002 | 0.003 | 0.004 |
| 14.50 | 0.001 | 0.001 | 0.002 | 0.002 | 0.002 | 0.003 |
| 15.50 | 0.001 | 0.001 | 0.001 | 0.001 | 0.002 | 0.002 |
| 16.50 | 0.001 | 0.001 | 0.001 | 0.001 | 0.002 | 0.002 |
| 17.50 | 0.001 | 0.001 | 0.002 | 0.002 | 0.002 | 0.003 |
| 18.50 | 0.002 | 0.003 | 0.002 | 0.003 | 0.003 | 0.003 |
| 19.50 | 0.003 | 0.002 | 0.002 | 0.002 | 0.002 | 0.002 |
| 20.50 | 0.001 | 0.001 | 0.001 | 0.001 | 0.001 | 0.001 |
| 21.50 | 0.000 | 0.000 | 0.000 | 0.001 | 0.001 | 0.001 |
| 22.50 | 0.000 | 0.000 | 0.000 | 0.000 | 0.001 | 0.001 |
| 23.50 | 0.000 | 0.000 | 0.000 | 0.000 | 0.000 | 0.001 |

The spectrum of Sn in 1/THz, smoothed by a Gaussian of σ = 0.60 THz, up to 55.5 THz and without the empty rows:

| THz | Harmonic | 300 K | 550 K | 775 K | 1000 K | 1250 K |
| --- | --- | --- | --- | --- | --- | --- |
| 0.50 | 0.034 | 0.033 | 0.033 | 0.032 | 0.033 | 0.031 |
| 1.50 | 0.115 | 0.116 | 0.120 | 0.123 | 0.130 | 0.134 |
| 2.50 | 0.135 | 0.140 | 0.144 | 0.149 | 0.153 | 0.156 |
| 3.50 | 0.105 | 0.112 | 0.101 | 0.102 | 0.100 | 0.097 |
| 4.50 | 0.071 | 0.070 | 0.060 | 0.060 | 0.058 | 0.057 |
| 5.50 | 0.047 | 0.045 | 0.046 | 0.048 | 0.049 | 0.047 |
| 6.50 | 0.047 | 0.055 | 0.059 | 0.059 | 0.059 | 0.063 |
| 7.50 | 0.094 | 0.102 | 0.105 | 0.099 | 0.096 | 0.098 |
| 8.50 | 0.117 | 0.101 | 0.101 | 0.090 | 0.087 | 0.084 |
| 9.50 | 0.060 | 0.049 | 0.050 | 0.046 | 0.045 | 0.042 |
| 10.50 | 0.006 | 0.010 | 0.013 | 0.014 | 0.016 | 0.017 |
| 11.50 | 0.000 | 0.003 | 0.005 | 0.007 | 0.008 | 0.010 |
| 12.50 | 0.000 | 0.002 | 0.004 | 0.006 | 0.007 | 0.009 |
| 13.50 | 0.001 | 0.003 | 0.005 | 0.007 | 0.010 | 0.012 |
| 14.50 | 0.005 | 0.007 | 0.010 | 0.013 | 0.015 | 0.020 |
| 15.50 | 0.008 | 0.015 | 0.022 | 0.029 | 0.030 | 0.032 |
| 16.50 | 0.041 | 0.047 | 0.046 | 0.046 | 0.038 | 0.032 |
| 17.50 | 0.060 | 0.043 | 0.033 | 0.030 | 0.026 | 0.022 |
| 18.50 | 0.025 | 0.025 | 0.021 | 0.020 | 0.017 | 0.014 |
| 19.50 | 0.019 | 0.015 | 0.011 | 0.009 | 0.008 | 0.007 |
| 20.50 | 0.004 | 0.003 | 0.003 | 0.003 | 0.003 | 0.004 |
| 21.50 | 0.000 | 0.001 | 0.001 | 0.002 | 0.002 | 0.002 |
| 22.50 | 0.000 | 0.001 | 0.001 | 0.001 | 0.001 | 0.002 |
| 23.50 | 0.000 | 0.000 | 0.001 | 0.001 | 0.001 | 0.001 |
| 24.50 | 0.000 | 0.000 | 0.000 | 0.001 | 0.001 | 0.001 |
| 25.50 | 0.000 | 0.000 | 0.000 | 0.000 | 0.001 | 0.001 |
| 26.50 | 0.000 | 0.000 | 0.000 | 0.000 | 0.001 | 0.001 |
| 27.50 | 0.000 | 0.000 | 0.000 | 0.000 | 0.001 | 0.001 |
| 28.50 | 0.000 | 0.000 | 0.000 | 0.000 | 0.001 | 0.001 |
| 29.50 | 0.000 | 0.000 | 0.000 | 0.000 | 0.001 | 0.001 |
| 30.50 | 0.000 | 0.000 | 0.000 | 0.000 | 0.000 | 0.001 |

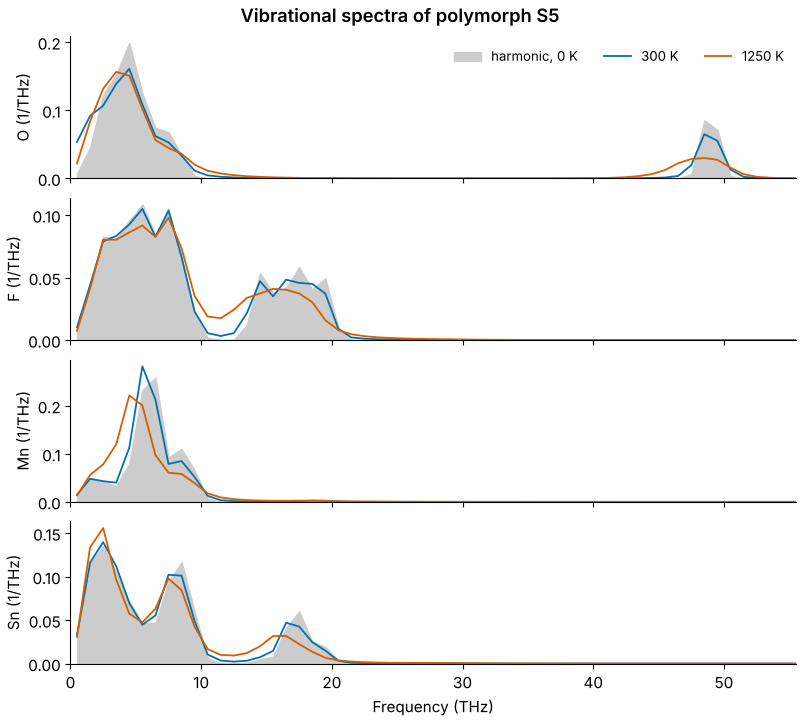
Each element's vibrational spectrum in polymorph S5, from its velocities at 300 and 1250 K, over the harmonic spectrum of the same box at 0 K (grey). Each curve has an area of 1.

Each element's mean frequency is the first moment of its spectrum before smoothing, from 0.2 THz to a quarter above the highest harmonic mode. Broad tails count in it, so it can rise while the peaks fall. The table has it in THz, with the error from the scatter between parts of the run, and its change from the harmonic one.

| Element | Harmonic | 300 K | 550 K | 775 K | 1000 K | 1250 K |
| --- | --- | --- | --- | --- | --- | --- |
| O | 11.97 | 11.50 ± 0.08 (−3.9%) | 15.49 ± 0.23 (+29.4%) | 11.55 ± 0.12 (−3.5%) | 9.86 ± 0.13 (−17.6%) | 11.58 ± 0.04 (−3.3%) |
| F | 8.86 | 8.82 ± 0.07 (−0.5%) | 8.82 ± 0.13 (−0.5%) | 8.86 ± 0.08 (−0.1%) | 8.88 ± 0.07 (+0.1%) | 8.83 ± 0.10 (−0.4%) |
| Mn | 6.13 | 5.99 ± 0.01 (−2.3%) | 5.92 ± 0.06 (−3.5%) | 5.76 ± 0.02 (−6.0%) | 5.65 ± 0.05 (−7.8%) | 5.53 ± 0.03 (−9.8%) |
| Sn | 6.96 | 6.91 ± 0.06 (−0.7%) | 6.89 ± 0.12 (−1.0%) | 6.91 ± 0.06 (−0.7%) | 6.79 ± 0.08 (−2.5%) | 6.76 ± 0.12 (−2.9%) |

In the runs beside the melt the potential warned, for 32% of the configurations, that its answers are less reliable.

## Ion migration in MnSnOF6, polymorph S5

Barriers to a vacancy's hops by the climbing-image nudged elastic band, in a learned interatomic potential that is given the cell's charge. It asks whether any ion moves easily enough to conduct. Only single vacancies are followed. Interstitials, the cost of making a vacancy, its trapping by dopants, grain boundaries and electronic conduction are left out, and the nuclei are classical. No run with vacancies was made. No barrier was checked in DFT.

### The cell

The hops below are between the numbered atoms of the cell as the potential relaxed it.

Relaxed again in the learned potential, the cell has 36 atoms, with a = 8.071, b = 8.088 and c = 8.120 Å, α = 90.0°, β = 90.0° and γ = 90.0°. Its volume is 14.724 Å³ per atom, 0.4% more than in r²SCAN+rVV10. This is the smallest cell with its shortest edges, and all directions below refer to it.

(This table is printed above, under “Molecular dynamics of MnSnOF6, polymorph S5”.)

### Hops of an F vacancy

Taking out one F ion leaves a cell of charge +1, by the nominal charges, and that was given to the potential. The box was 2×2×2 cells, with 288 sites and a width of 16.1 Å. All energies are differences at one charge. In Pccm the cell's 24 F sites are of 5 kinds, with 114 distinct hops of up to 6.5 Å. The shortest, and any others needed to join the sites, were calculated, 20 in all. A longer hop, or a way through another element's sites, can be easier, so the barriers below are upper bounds in that respect.

For each hop both ends were relaxed, and a band of seven images between them was relaxed with its highest image climbing to the saddle, until no nudged force was over 0.03 eV/Å. Each band follows, with the moving ion's fractional coordinates. Energies are measured from the lowest point of all the bands, which is the vacancy's lowest form and can lie between two sites. A band can settle on a ridge or fail to converge, so those that failed, and those within 0.25 eV of the highest crossing, were tried twice more from other starts. The lowest is kept.

Hop 11 takes the ion from the site of atom 8 in cell [1 0 0] to that of atom 5. At the highest image its neighbours are Mn at 2.02, F at 2.71, Sn at 2.72, F at 2.77, F at 2.77, Sn at 2.79 Å. The tries that converged had saddles at 2.508, 2.494 and 2.493 eV.

| Path (Å) | x | y | z | Energy (eV) |
| --- | --- | --- | --- | --- |
| 0.00 | 0.997 | 0.763 | 0.001 | 1.895 |
| 0.75 | 0.988 | 0.725 | 0.000 | 1.945 |
| 1.52 | 0.980 | 0.683 | 0.000 | 2.188 |
| 2.29 | 0.969 | 0.650 | 0.000 | 1.794 |
| 3.07 | 0.919 | 0.585 | 0.000 | 2.493 |
| 4.02 | 0.843 | 0.522 | 0.000 | 1.559 |
| 4.99 | 0.800 | 0.510 | -0.001 | 1.397 |
| 5.94 | 0.808 | 0.514 | -0.003 | 1.923 |
| 6.87 | 0.792 | 0.501 | 0.000 | 1.882 |

Hop 12 takes the ion from the site of atom 8 in cell [1 −1 0] to that of atom 6. At the highest image its neighbours are Mn at 1.96, F at 2.71, O at 2.86, O at 2.89, F at 2.91, F at 2.91 Å.

| Path (Å) | x | y | z | Energy (eV) |
| --- | --- | --- | --- | --- |
| 0.00 | 0.997 | -0.216 | 0.001 | 1.853 |
| 1.39 | 0.986 | -0.207 | 0.000 | 1.856 |
| 2.79 | 0.985 | -0.204 | 0.000 | 1.173 |
| 4.19 | 0.982 | -0.185 | 0.000 | 1.188 |
| 5.58 | 0.897 | -0.077 | 0.001 | 2.483 |
| 7.26 | 0.796 | 0.002 | 0.015 | 1.557 |
| 8.93 | 0.745 | 0.009 | 0.001 | 1.388 |
| 10.59 | 0.752 | 0.004 | 0.003 | 1.886 |
| 12.22 | 0.738 | 0.009 | 0.000 | 1.882 |

Hop 13 takes the ion from the site of atom 21 in cell [0 0 0] to that of atom 20. At the highest image its neighbours are Mn at 1.97, F at 2.69, Sn at 2.88, F at 2.92, F at 2.92, O at 2.99 Å.

| Path (Å) | x | y | z | Energy (eV) |
| --- | --- | --- | --- | --- |
| 0.00 | 0.767 | 0.496 | 0.500 | 1.263 |
| 1.88 | 0.764 | 0.496 | 0.499 | 0.000 |
| 3.75 | 0.719 | 0.483 | 0.501 | 1.467 |
| 5.62 | 0.578 | 0.404 | 0.500 | 2.681 |
| 6.32 | 0.519 | 0.357 | 0.500 | 2.006 |
| 7.04 | 0.495 | 0.319 | 0.500 | 1.550 |
| 7.76 | 0.492 | 0.301 | 0.500 | 1.482 |
| 8.47 | 0.493 | 0.301 | 0.500 | 1.920 |
| 9.15 | 0.487 | 0.293 | 0.499 | 1.896 |

Hop 17 takes the ion from the site of atom 23 in cell [0 0 0] to that of atom 9. At the highest image its neighbours are Mn at 2.03, F at 2.61, Sn at 2.84, F at 2.90, O at 3.06, F at 3.06 Å.

| Path (Å) | x | y | z | Energy (eV) |
| --- | --- | --- | --- | --- |
| 0.00 | 0.515 | 0.289 | 0.000 | 1.261 |
| 1.43 | 0.517 | 0.277 | 0.000 | 0.057 |
| 2.85 | 0.510 | 0.322 | -0.001 | 0.668 |
| 4.28 | 0.507 | 0.338 | -0.001 | 1.743 |
| 5.72 | 0.424 | 0.444 | 0.000 | 3.253 |
| 7.16 | 0.440 | 0.599 | 0.000 | 2.111 |
| 8.62 | 0.464 | 0.654 | 0.001 | 0.590 |
| 10.07 | 0.487 | 0.725 | 0.000 | 0.079 |
| 11.52 | 0.485 | 0.713 | 0.000 | 1.178 |

A hop's forward barrier is its saddle less its start, and its backward one the saddle less its end. The last column is the furthest that any other atom ends from where it began, which is large when the hop rearranges its surroundings.

| Hop | Length (Å) | Start (eV) | Saddle (eV) | End (eV) | Forward (eV) | Back (eV) | Steps | Others move (Å) |
| --- | --- | --- | --- | --- | --- | --- | --- | --- |
| 1 | 2.72 | did not converge |  |  |  |  |  |  |
| 2 | 2.73 | did not converge |  |  |  |  |  |  |
| 3 | 2.73 | did not converge |  |  |  |  |  |  |
| 4 | 2.74 | did not converge |  |  |  |  |  |  |
| 5 | 2.80 | did not converge |  |  |  |  |  |  |
| 6 | 2.80 | did not converge |  |  |  |  |  |  |
| 7 | 2.80 | did not converge |  |  |  |  |  |  |
| 8 | 2.81 | did not converge |  |  |  |  |  |  |
| 9 | 2.88 | did not converge |  |  |  |  |  |  |
| 10 | 2.88 | did not converge |  |  |  |  |  |  |
| 11 | 2.89 | 1.895 | 2.493 | 1.882 | 0.598 | 0.611 | 167 | 0.21 |
| 12 | 2.92 | 1.853 | 2.483 | 1.882 | 0.631 | 0.601 | 362 | 0.44 |
| 13 | 3.00 | 1.263 | 2.681 | 1.896 | 1.418 | 0.785 | 274 | 1.08 |
| 14 | 3.09 | did not converge |  |  |  |  |  |  |
| 15 | 3.10 | did not converge |  |  |  |  |  |  |
| 16 | 3.17 | did not converge |  |  |  |  |  |  |
| 17 | 3.40 | 1.261 | 3.253 | 1.178 | 1.992 | 2.074 | 350 | 1.18 |
| 18 | 3.43 | did not converge |  |  |  |  |  |  |
| 19 | 3.55 | did not converge |  |  |  |  |  |  |
| 20 | 3.70 | did not converge |  |  |  |  |  |  |

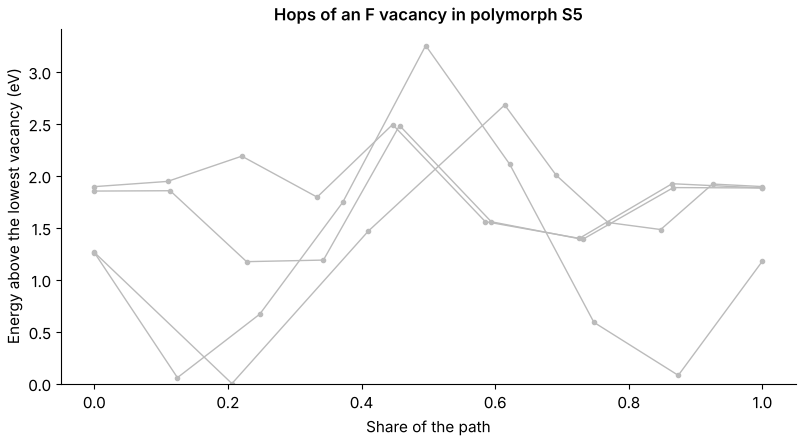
The energy along 4 hops of an F vacancy in polymorph S5, with a point for each image of the band.

The ends also give a vacancy's energy on each kind of site. Where the lowest and highest differ, the vacancy can relax in more than one way.

| Atoms | Lowest end (eV) | Highest end (eV) |
| --- | --- | --- |
| 9, 12, 20 and 23 | 1.178 | 1.263 |
| 6, 11, 19 and 25 | 1.853 | 1.853 |
| 8, 13, 14 and 28 | 1.882 | 1.882 |
| 5, 21, 22 and 26 | 1.895 | 1.896 |

An easy hop may only rattle a vacancy between two sites. So the hops and their copies under the symmetry were added in order of their saddles, until they joined a site to its own image in another cell. That saddle, measured from the lowest vacancy, is the barrier to crossing the crystal.

The bands that converged don't join the F sites into any path across the crystal. Of the 20, 16 did not converge, so such a path may exist.

With no vacancies put in, no diffusion of F through the framework was resolved in 40 ps at up to 1250 K.

In the bands of F the potential warned, for 7% of the configurations, that its answers are less reliable.

